# Simulated properties of TiBe2Se3O10, polymorph S6

The nominal charges in TiBe2Se3O10 are Ti +4, Be +2, Se +4 and O -2. A structure search gave the polymorphs and their orderings their names. “The learned potential” is the interatomic potential of that search. Our DFT code, like VASP, is a plane-wave DFT code. These logs supplement a report on the compound, whose other calculations supply the inputs that aren't derived here.

S6, an ordered state, as relaxed in r²SCAN+rVV10 with no U, in fractional coordinates:
P1; a 4.868, b 6.947, c 7.341, α 65.1, β 71.2, γ 77.7
Ti 0.617 0.814 0.933
Be 0.792 0.319 0.306
Be 0.199 0.692 0.686
Se 0.417 0.395 0.043
Se 0.739 0.848 0.354
Se 0.292 0.262 0.649
O 0.358 0.061 0.876
O 0.126 0.447 0.753
O 0.361 0.659 0.868
O 0.626 0.503 0.127
O 0.633 0.342 0.527
O 0.383 0.807 0.453
O 0.899 0.839 0.718
O 0.713 0.114 0.289
O 0.121 0.372 0.242
O 0.785 0.858 0.108
Ti has 5 O at 1.70–2.08 Å, not counting any longer bonds; Be has 4 O at 1.59–1.69 Å; Se has 3 O at 1.67–1.77 Å.
By those neighbours, no two Ti share an anion; no two Be share an anion; no two Se share an anion. All the bonds between cations and anions together form a three-dimensional network.

A calculation below may use another cell or other axes, or relax the structure again.

## Charges and bonding of TiBe2Se3O10 in polymorph S6

It is one ordered structure, in space group P1.

Bader's analysis divides space at the surfaces across which the electron density has no gradient, so that each nucleus has a basin. The basins were found in the density of all electrons, rebuilt from the projector-augmented waves, with the weights of Yu and Trinkle in critic2. The smooth valence density was then added up in them, since a grid can't resolve the cusps at the nuclei.

The cell has 16 atoms, and these vectors in Å, which fix the axes x, y and z and all fractional coordinates: a₁ = (4.8677, 0.0150, -0.0145); a₂ = (1.4561, 6.7924, -0.0044); a₃ = (2.3739, 2.6525, 6.4202). The density is that of r²SCAN+rVV10 in VASP at 600 eV, on a 5×4×4 mesh of k-points, and is tabulated on a grid of 72×100×108 points.

```
       N       E                     dE             d eps       ncg     rms          rms(c)
DAV:   1    -0.152938314834E+03   -0.15294E+03   -0.31721E+00  8682   0.284E+01    0.344E+00
DAV:   2    -0.152672193576E+03    0.26612E+00   -0.84547E-01  9678   0.195E+01    0.199E+00
DAV:   3    -0.152614751016E+03    0.57443E-01   -0.13288E-01  9608   0.738E+00    0.535E-01
DAV:   4    -0.152613997844E+03    0.75317E-03   -0.29586E-02  9690   0.181E+00    0.215E-01
DAV:   5    -0.152613785131E+03    0.21271E-03   -0.29315E-03  8584   0.687E-01    0.115E-01
DAV:   6    -0.152613747864E+03    0.37267E-04   -0.12307E-03  9478   0.431E-01    0.322E-02
DAV:   7    -0.152613753642E+03   -0.57781E-05   -0.13852E-04  7782   0.133E-01    0.182E-02
DAV:   8    -0.152613756016E+03   -0.23738E-05   -0.45316E-05  7520   0.800E-02
   1 F= -.15261376E+03 E0= -.15261376E+03  d E =-.125018E-56
```

This is critic2's table, with the atoms in order of atomic number. Volumes are in bohr³, each of 0.14818 Å³. The last column has the valence electrons in each basin, and the columns cp, ncp and mult, which label the sites, aren't used. Nor are Pop and Lap, the sums of the whole density and its Laplacian, which the cusps spoil.

```
* Integrated atomic properties
# Integrable properties 1 to 4
# Id   cp   ncp   Name  Z   mult     Volume            Pop             Lap          electrons
  1    1    1      Be   4   --   9.73604528E+00  2.24640250E+00  2.28229774E-01  2.54015152E-01
  2    2    2      Be   4   --   9.61254065E+00  2.23876114E+00 -4.46603332E-01  2.55777910E-01
  3    3    3      O    8   --   1.06976495E+02  9.11679663E+00 -3.18042537E-01  7.11045947E+00
  4    4    4      O    8   --   1.06902225E+02  9.25734383E+00  7.79218945E-01  7.23156334E+00
  5    5    5      O    8   --   9.24566554E+01  9.32006010E+00  3.63738776E-01  7.24990657E+00
  6    6    6      O    8   --   8.95537304E+01  9.27035460E+00  4.53256611E-02  7.23243520E+00
  7    7    7      O    8   --   1.08475088E+02  9.23083064E+00  6.66345457E-01  7.22331294E+00
  8    8    8      O    8   --   1.13333537E+02  9.23361660E+00  4.41511662E+00  7.24423271E+00
  9    9    9      O    8   --   1.06866905E+02  9.14023157E+00  3.41268218E+00  7.15600330E+00
  10   10   10     O    8   --   1.02199532E+02  9.23993171E+00  4.81799377E-01  7.25819092E+00
  11   11   11     O    8   --   1.08581491E+02  9.26342256E+00  2.16017717E+00  7.21996584E+00
  12   12   12     O    8   --   1.04559656E+02  9.10462297E+00  5.36914159E+00  7.11981846E+00
  13   13   13     Ti   22  --   5.56260106E+01  1.89629321E+01  5.86364932E-01  9.73231695E+00
  14   14   14     Se   34  --   9.97213158E+01  3.08349010E+01 -4.88064186E-01  3.91131736E+00
  15   15   15     Se   34  --   1.09281974E+02  3.18430635E+01 -9.30211908E+00  3.87481950E+00
  16   16   16     Se   34  --   1.09249828E+02  3.54961099E+01 -7.95331135E+00  3.92586352E+00
------------------------------------------------------------------------------------------------
  Sum                            1.43313303E+03  2.13799381E+02 -3.06688008E-12  9.39999991E+01
```

critic2 took 3.4 s, reading the grids included, with 16 threads (Intel(R) Xeon(R) Processor @ 2.80GHz).

The basins hold 94.000 of the cell's 94 valence electrons, and fill 212.37 of its 212.37 Å³. An atom's charge is the valence count that the calculation gives it, less the electrons N in its basin. Its radius is that of a sphere of the basin's volume.

| Site | Atoms | Fractional position | Valence | N | Charge (e) | Volume (Å³) | Radius (Å) |
| --- | --- | --- | --- | --- | --- | --- | --- |
| Ti | 1 | 0.617 0.814 0.933 | 12 | 9.732 | +2.268 | 8.24 | 1.25 |
| Be1 | 1 | 0.792 0.319 0.306 | 2 | 0.254 | +1.746 | 1.44 | 0.70 |
| Be2 | 1 | 0.199 0.692 0.686 | 2 | 0.256 | +1.744 | 1.42 | 0.70 |
| Se1 | 1 | 0.417 0.395 0.043 | 6 | 3.911 | +2.089 | 14.78 | 1.52 |
| Se2 | 1 | 0.739 0.848 0.354 | 6 | 3.875 | +2.125 | 16.19 | 1.57 |
| Se3 | 1 | 0.292 0.262 0.649 | 6 | 3.926 | +2.074 | 16.19 | 1.57 |
| O1 | 1 | 0.358 0.061 0.876 | 6 | 7.111 | -1.111 | 15.85 | 1.56 |
| O2 | 1 | 0.126 0.447 0.753 | 6 | 7.232 | -1.232 | 15.84 | 1.56 |
| O3 | 1 | 0.361 0.659 0.868 | 6 | 7.250 | -1.250 | 13.70 | 1.48 |
| O4 | 1 | 0.626 0.503 0.127 | 6 | 7.232 | -1.232 | 13.27 | 1.47 |
| O5 | 1 | 0.633 0.342 0.527 | 6 | 7.223 | -1.223 | 16.07 | 1.57 |
| O6 | 1 | 0.383 0.807 0.453 | 6 | 7.244 | -1.244 | 16.79 | 1.59 |
| O7 | 1 | 0.899 0.839 0.718 | 6 | 7.156 | -1.156 | 15.84 | 1.56 |
| O8 | 1 | 0.713 0.114 0.289 | 6 | 7.258 | -1.258 | 15.14 | 1.53 |
| O9 | 1 | 0.121 0.372 0.242 | 6 | 7.220 | -1.220 | 16.09 | 1.57 |
| O10 | 1 | 0.785 0.858 0.108 | 6 | 7.120 | -1.120 | 15.49 | 1.55 |

For an error bar the charges were found again in r²SCAN with lighter settings: 500 eV, a 2×2×2 mesh, a grid of 60×90×90 points and no rVV10.

```
* Integrated atomic properties
# Integrable properties 1 to 4
# Id   cp   ncp   Name  Z   mult     Volume            Pop             Lap          electrons
  1    1    1      Be   4   --   9.83806526E+00  2.23513963E+00 -1.63145756E-01  2.56348052E-01
  2    2    2      Be   4   --   9.73212228E+00  2.24789562E+00  4.30438187E-02  2.58532412E-01
  3    3    3      O    8   --   1.07324052E+02  9.05878363E+00  2.82270221E-01  7.11048702E+00
  4    4    4      O    8   --   1.07015592E+02  9.20685417E+00 -2.74460829E-02  7.23180305E+00
  5    5    5      O    8   --   9.23482702E+01  9.22202728E+00  5.45930792E-03  7.24874166E+00
  6    6    6      O    8   --   8.95692392E+01  9.17738181E+00 -5.53163234E-02  7.23109673E+00
  7    7    7      O    8   --   1.08365323E+02  9.25721444E+00 -5.36293134E-01  7.22090285E+00
  8    8    8      O    8   --   1.13015592E+02  9.24321652E+00  2.06223347E-01  7.24194557E+00
  9    9    9      O    8   --   1.06640434E+02  9.13596952E+00  2.57574911E+00  7.15123207E+00
  10   10   10     O    8   --   1.02773339E+02  9.32668902E+00  2.82667534E-02  7.26089823E+00
  11   11   11     O    8   --   1.08125368E+02  9.19895307E+00 -2.68355713E-02  7.21594447E+00
  12   12   12     O    8   --   1.04433712E+02  9.22260928E+00  1.17161196E+00  7.11750007E+00
  13   13   13     Ti   22  --   5.59050696E+01  2.20309497E+01  3.84050676E+00  9.73887509E+00
  14   14   14     Se   34  --   9.98407178E+01  3.06976606E+01  2.67133165E-03  3.91447250E+00
  15   15   15     Se   34  --   1.09109802E+02  3.05721776E+01 -7.79366765E+00  3.87508986E+00
  16   16   16     Se   34  --   1.09096330E+02  3.02763239E+01  4.46901909E-01  3.92613338E+00
------------------------------------------------------------------------------------------------
  Sum                            1.43313303E+03  2.10109846E+02 -2.14128715E-12  9.40000030E+01
```

critic2 took 1.4 s, reading the grids included, with 16 threads (AMD EPYC).

Then they were found with those settings in the hybrid HSE06.

```
       N       E                     dE             d eps       ncg     rms          rms(c)
DAV:   1    -0.130216157856E+03   -0.13022E+03   -0.14603E+00  1576   0.156E+01    0.109E+00
DAV:   2    -0.130209755567E+03    0.64023E-02   -0.14622E-01  1810   0.401E+00    0.720E-01
DAV:   3    -0.130202871793E+03    0.68838E-02   -0.29047E-02  1868   0.226E+00    0.538E-01
DAV:   4    -0.130201713370E+03    0.11584E-02   -0.54354E-03  1702   0.850E-01    0.404E-01
DAV:   5    -0.130200322462E+03    0.13909E-02   -0.23332E-03  1232   0.522E-01    0.265E-01
DAV:   6    -0.130200004426E+03    0.31804E-03   -0.11723E-03   890   0.354E-01    0.187E-01
DAV:   7    -0.130199825218E+03    0.17921E-03   -0.37198E-04   596   0.318E-01    0.139E-01
DAV:   8    -0.130199744468E+03    0.80750E-04   -0.38142E-04   616   0.269E-01    0.102E-01
DAV:   9    -0.130199721172E+03    0.23297E-04   -0.28889E-04   546   0.307E-01    0.762E-02
DAV:  10    -0.130199723799E+03   -0.26270E-05   -0.27010E-04   534   0.243E-01    0.548E-02
DAV:  11    -0.130199736723E+03   -0.12925E-04   -0.21905E-04   522   0.267E-01    0.411E-02
DAV:  12    -0.130199751719E+03   -0.14996E-04   -0.18048E-04   516   0.207E-01    0.294E-02
DAV:  13    -0.130199765834E+03   -0.14115E-04   -0.14141E-04   516   0.215E-01    0.224E-02
DAV:  14    -0.130199777549E+03   -0.11714E-04   -0.11110E-04   516   0.165E-01
   1 F= -.13019978E+03 E0= -.13019978E+03  d E =-.839804E-32
```

```
* Integrated atomic properties
# Integrable properties 1 to 4
# Id   cp   ncp   Name  Z   mult     Volume            Pop             Lap          electrons
  1    1    1      Be   4   --   9.98474883E+00  2.24396253E+00 -1.49855118E-01  2.64883327E-01
  2    2    2      Be   4   --   9.87896574E+00  2.25702106E+00  4.49384828E-02  2.67370655E-01
  3    3    3      O    8   --   1.07900997E+02  9.08672400E+00  2.67503815E-01  7.13791709E+00
  4    4    4      O    8   --   1.07469334E+02  9.22216495E+00 -4.13641617E-02  7.24719561E+00
  5    5    5      O    8   --   9.24559093E+01  9.23737352E+00 -3.28432621E-02  7.26363140E+00
  6    6    6      O    8   --   8.96739812E+01  9.19166662E+00 -3.54277475E-02  7.24483843E+00
  7    7    7      O    8   --   1.08715920E+02  9.27044199E+00 -5.56208310E-01  7.23428943E+00
  8    8    8      O    8   --   1.13392641E+02  9.25530873E+00  2.10271163E-01  7.25411409E+00
  9    9    9      O    8   --   1.06981395E+02  9.15659897E+00  2.32773964E+00  7.17171083E+00
  10   10   10     O    8   --   1.03103127E+02  9.34262566E+00  1.15298514E-02  7.27682713E+00
  11   11   11     O    8   --   1.08428838E+02  9.21156870E+00 -5.50829407E-02  7.22837978E+00
  12   12   12     O    8   --   1.04846982E+02  9.24844652E+00  1.49635518E+00  7.14281215E+00
  13   13   13     Ti   22  --   5.52053508E+01  2.19615525E+01  3.43332560E+00  9.66927152E+00
  14   14   14     Se   34  --   9.88742022E+01  3.06536522E+01 -4.85808106E-03  3.87118277E+00
  15   15   15     Se   34  --   1.08197858E+02  3.05341787E+01 -7.44200951E+00  3.83792744E+00
  16   16   16     Se   34  --   1.08022780E+02  3.02369157E+01  5.25985398E-01  3.88765138E+00
------------------------------------------------------------------------------------------------
  Sum                            1.43313303E+03  2.10110202E+02 -2.64799294E-12  9.40000030E+01
```

The error bar is the root of the sum of the squares of the two changes in each element's mean. It covers the settings and the choice between these two functionals, and not the choice of how to divide space.

| Element | First run (e) | Lighter settings (e) | HSE06 (e) | ± |
| --- | --- | --- | --- | --- |
| Ti | +2.268 | +2.261 | +2.331 | 0.070 |
| Be | +1.745 | +1.743 | +1.734 | 0.009 |
| Se | +2.096 | +2.095 | +2.134 | 0.040 |
| O | -1.205 | -1.203 | -1.220 | 0.017 |

Hirshfeld's rule divides space otherwise. It shares the density at each point among the atoms in proportion to their free, neutral densities, and usually gives smaller charges. Here it was applied to the smooth valence density of the first run.

```
* Integrated atomic properties
# Integrable properties 1 to 4
# Id   cp   ncp   Name  Z   mult     Volume            Pop             Lap          electrons
  1    1    1      Be   4   --   8.61589562E+01  3.82338287E+00  4.18060112E+00  1.85174880E+00
  2    2    2      Be   4   --   8.26151736E+01  3.81788154E+00  4.10966881E+00  1.85753371E+00
  3    3    3      O    8   --   6.72716782E+01  8.30069302E+00 -2.09502915E+00  6.28150519E+00
  4    4    4      O    8   --   6.53621721E+01  8.29374279E+00 -2.35470180E+00  6.24669322E+00
  5    5    5      O    8   --   5.55912284E+01  8.31051983E+00 -2.61542453E+00  6.22373412E+00
  6    6    6      O    8   --   5.49044224E+01  8.27642502E+00 -2.55326124E+00  6.22203132E+00
  7    7    7      O    8   --   6.79506528E+01  8.28007897E+00 -2.27399887E+00  6.25090527E+00
  8    8    8      O    8   --   6.83326776E+01  8.26275518E+00 -2.30588134E+00  6.25032511E+00
  9    9    9      O    8   --   6.48864005E+01  8.31789750E+00 -2.09999132E+00  6.32712006E+00
  10   10   10     O    8   --   6.15375961E+01  8.25387089E+00 -2.43322796E+00  6.24909236E+00
  11   11   11     O    8   --   6.56896710E+01  8.28995684E+00 -2.34258861E+00  6.22232388E+00
  12   12   12     O    8   --   6.55612453E+01  8.27081734E+00 -2.11449060E+00  6.27231505E+00
  13   13   13     Ti   22  --   1.64336146E+02  2.06851687E+01  4.97943810E+00  1.14387964E+01
  14   14   14     Se   34  --   1.45272591E+02  3.22897895E+01  3.33389773E+00  5.41786147E+00
  15   15   15     Se   34  --   1.59118863E+02  3.33576470E+01  3.34937576E+00  5.43994183E+00
  16   16   16     Se   34  --   1.58543554E+02  3.69687543E+01  3.23561390E+00  5.44807131E+00
------------------------------------------------------------------------------------------------
  Sum                            1.43313303E+03  2.13799381E+02  3.60458330E-11  9.39999991E+01
```

critic2 took 7.4 s, reading the grids included, with 16 threads (Intel(R) Xeon(R) Processor @ 2.80GHz).

| Element | Valence | Mean N | Hirshfeld charge (e) | Bader charge (e) |
| --- | --- | --- | --- | --- |
| Ti | 12 | 11.439 | +0.561 | +2.268 |
| Be | 2 | 1.855 | +0.145 | +1.745 |
| Se | 6 | 5.435 | +0.565 | +2.096 |
| O | 6 | 6.255 | -0.255 | -1.205 |

The nominal charges are oxidation states that were assumed with the composition, and not calculated, so they need not be this structure's. Against them the mean Bader charges are Ti +2.27 for +4 (57%), Be +1.75 for +2 (87%), Se +2.10 for +4 (52%) and O -1.20 for -2 (60%).

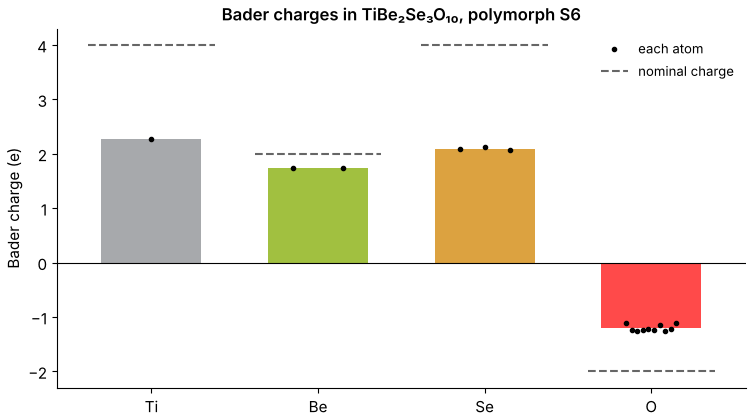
The Bader charge of each atom (dots) and each element's mean (bars), with the assumed nominal charges (dashed).

Neighbours are pairs with no third atom in the sphere that they span, and within 1.2 times either atom's nearest distance, with each distance scaled by the two covalent radii. A contact with under a fifth of the density of the densest one between the same elements is left out, as is one whose line dips twice. Along each pair's straight line the density of all electrons was interpolated, and its least value found. That lies close to the bond critical point of an unbent bond. It is low where closed shells touch, and higher where electrons are shared. Its place divides the distance into two radii.

| Pair | Distance (Å) | In the cell | Least density (e/Å³) | First radius (Å) | Second radius (Å) |
| --- | --- | --- | --- | --- | --- |
| Se1–O9 | 1.667 | 1 | 1.525 | 0.80 | 0.87 |
| Se2–O6 | 1.685 | 1 | 1.480 | 0.81 | 0.88 |
| Se2–O8 | 1.693 | 1 | 1.436 | 0.80 | 0.90 |
| Se3–O2 | 1.694 | 1 | 1.453 | 0.81 | 0.88 |
| Se3–O5 | 1.699 | 1 | 1.444 | 0.82 | 0.88 |
| Se2–O10 | 1.717 | 1 | 1.368 | 0.82 | 0.89 |
| Se3–O1 | 1.740 | 1 | 1.305 | 0.84 | 0.90 |
| Se1–O4 | 1.755 | 1 | 1.304 | 0.84 | 0.91 |
| Se1–O3 | 1.768 | 1 | 1.260 | 0.85 | 0.92 |
| Ti–O7 | 1.695 | 1 | 1.447 | 0.86 | 0.83 |
| Ti–O1 | 1.876 | 1 | 0.837 | 0.94 | 0.94 |
| Ti–O10 | 1.878 | 1 | 0.813 | 0.96 | 0.92 |
| Ti–O4 | 2.027 | 1 | 0.587 | 1.01 | 1.01 |
| Ti–O3 | 2.079 | 1 | 0.514 | 1.02 | 1.06 |
| Be2–O6 | 1.595 | 1 | 0.569 | 0.56 | 1.04 |
| Be1–O9 | 1.597 | 1 | 0.549 | 0.56 | 1.04 |
| Be2–O7 | 1.608 | 1 | 0.550 | 0.56 | 1.05 |
| Be1–O8 | 1.609 | 1 | 0.519 | 0.56 | 1.05 |
| Be1–O5 | 1.616 | 1 | 0.555 | 0.57 | 1.05 |
| Be2–O2 | 1.649 | 1 | 0.481 | 0.58 | 1.07 |
| Be2–O3 | 1.673 | 1 | 0.455 | 0.57 | 1.10 |
| Be1–O4 | 1.690 | 1 | 0.431 | 0.57 | 1.12 |

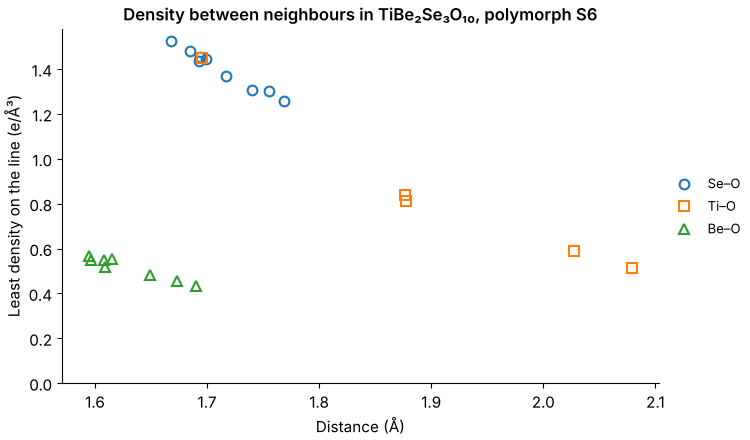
The least electron density on the straight line between each pair of neighbours, against their distance.

This is the density in e/Å³ along the densest contact of each pair of elements, against the share of the way from the first atom to the second.

| Share | Se–O, 1.67 Å | Ti–O, 1.70 Å | Be–O, 1.59 Å |
| --- | --- | --- | --- |
| 0.15 | 79.7 | 21 | 7.58 |
| 0.20 | 35.4 | 10.4 | 2.71 |
| 0.25 | 13.8 | 7.96 | 1.13 |
| 0.30 | 5.56 | 5.56 | 0.659 |
| 0.35 | 2.74 | 3.6 | 0.569 |
| 0.40 | 1.81 | 2.35 | 0.632 |
| 0.45 | 1.55 | 1.7 | 0.782 |
| 0.50 | 1.54 | 1.46 | 1.02 |
| 0.55 | 1.7 | 1.52 | 1.36 |
| 0.60 | 2 | 1.84 | 1.85 |
| 0.65 | 2.47 | 2.41 | 2.54 |
| 0.70 | 3.16 | 3.27 | 3.5 |
| 0.75 | 4.1 | 4.46 | 4.74 |
| 0.80 | 5.23 | 5.91 | 6.2 |
| 0.85 | 7.12 | 8.01 | 8.66 |

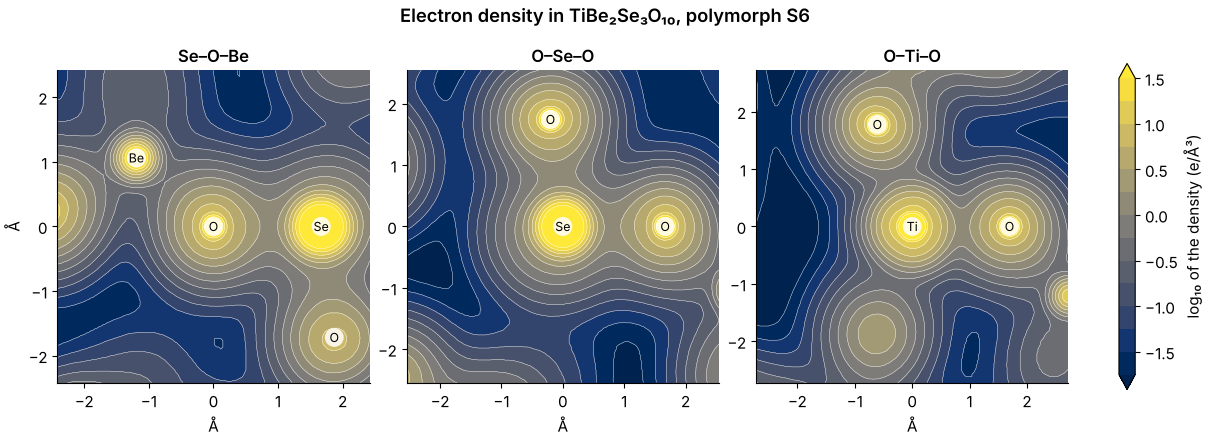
The density of all electrons in planes through Se–O–Be, O–Se–O and O–Ti–O, with contours a quarter of a decade apart. Atoms within 0.35 Å of a plane are labelled.

The electron localisation function, ELF, is near 1 where electrons pair, 0.5 in a uniform gas, and near 0 between closed shells. It was found from the smooth valence orbitals on a grid of 30×42×48 points, so it is only qualitative near a nucleus, and means nothing inside the cores. These are its values along the same lines.

| Share | Se–O | Ti–O | Be–O |
| --- | --- | --- | --- |
| 0.25 | 0.60 | 0.77 | 0.25 |
| 0.30 | 0.65 | 0.75 | 0.49 |
| 0.35 | 0.70 | 0.65 | 0.69 |
| 0.40 | 0.73 | 0.47 | 0.79 |
| 0.45 | 0.75 | 0.33 | 0.84 |
| 0.50 | 0.76 | 0.32 | 0.87 |
| 0.55 | 0.78 | 0.45 | 0.88 |
| 0.60 | 0.79 | 0.65 | 0.88 |
| 0.65 | 0.78 | 0.78 | 0.87 |
| 0.70 | 0.75 | 0.80 | 0.84 |
| 0.75 | 0.67 | 0.77 | 0.79 |

| Pair | Mean ELF where the density is least |
| --- | --- |
| Se–O | 0.76 |
| Ti–O | 0.22 |
| Be–O | 0.64 |

Only the outer shell of Be counts in this ELF, which raises it beside that element even where a bond is ionic. A high value there doesn't show covalent bonding.

Its maxima above 0.6 that lie over 0.45 Å from every nucleus mark bonding pairs, lone pairs, or the closed outer shell of an anion or a cation. One this close to a heavy atom can lie inside its core. In a void with almost no density the function is unreliable. Those over 0.5 Å beyond the nearest atom's covalent radius aren't listed. This is the highest beside each site.

| Nearest site | ELF | Fractional position | Distance (Å) | Next nearest | Its distance (Å) |
| --- | --- | --- | --- | --- | --- |
| Se2 | 0.99 | 0.867 0.762 0.417 | 0.86 | O10 | 2.22 |
| Se3 | 0.99 | 0.200 0.214 0.604 | 0.82 | O1 | 2.14 |
| Se1 | 0.98 | 0.500 0.310 0.979 | 0.86 | O3 | 2.24 |
| O4 | 0.89 | 0.700 0.429 0.188 | 0.65 | Be1 | 1.04 |
| O3 | 0.89 | 0.300 0.667 0.792 | 0.70 | Be2 | 0.98 |
| O2 | 0.89 | 0.000 0.429 0.792 | 0.60 | Se3 | 1.96 |
| O5 | 0.89 | 0.700 0.333 0.438 | 0.65 | Be1 | 0.96 |
| O6 | 0.89 | 0.333 0.881 0.396 | 0.57 | Se2 | 1.88 |
| O9 | 0.88 | 0.000 0.333 0.250 | 0.68 | Be1 | 0.97 |
| O1 | 0.88 | 0.233 0.048 0.938 | 0.63 | Se3 | 1.98 |
| O10 | 0.88 | 0.900 0.881 0.062 | 0.57 | Se2 | 1.96 |
| O7 | 0.88 | 0.033 0.786 0.688 | 0.70 | Be2 | 0.92 |
| O8 | 0.87 | 0.800 0.167 0.292 | 0.62 | Be1 | 1.09 |
| Ti | 0.87 | 0.533 0.810 0.000 | 0.52 | O1 | 1.77 |

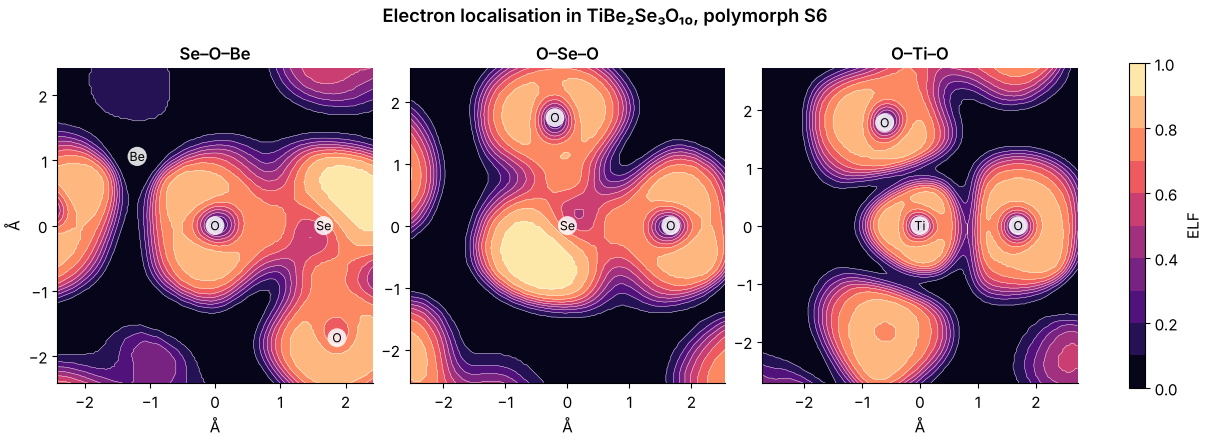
The electron localisation function of the valence electrons in planes through Se–O–Be, O–Se–O and O–Ti–O. Atoms within 0.35 Å of a plane are labelled, and values inside their cores mean nothing. Any specks or ragged edges where the density is low are numerical noise.

VASP averages an electron's electrostatic energy in the smooth density over a small sphere round each nucleus. Between atoms of one element, a lower energy tends to bind the core electrons more tightly. It isn't a core level, which also feels exchange and correlation, and the true shape of the atom's own shells inside its sphere. So calculated core levels can split by more or less. These are VASP's values in eV, with the atoms in order of atomic number.

```
 average (electrostatic) potential at core
       1 -36.0246       2 -35.8299       3-121.5273       4-121.2692       5-121.7520
       6-121.9100       7-121.1052       8-121.0764       9-120.8175      10-121.2630
      11-121.5414      12-121.4322      13-106.9675      14 -62.8010      15 -62.4083
      16 -62.3576
```

| Site | Energy at the core (eV) | Below the element's mean (eV) | Madelung potential of the Bader charges (V) | Of the nominal charges (V) |
| --- | --- | --- | --- | --- |
| Ti | -106.968 | 0.00 | -25.18 | -44.07 |
| Be1 | -36.025 | +0.10 | -24.28 | -33.25 |
| Be2 | -35.830 | -0.10 | -23.56 | -32.70 |
| Se1 | -62.801 | +0.28 | -22.88 | -41.71 |
| Se2 | -62.408 | -0.11 | -23.68 | -42.96 |
| Se3 | -62.358 | -0.16 | -22.47 | -41.61 |
| O1 | -121.527 | +0.16 | +14.46 | +27.44 |
| O2 | -121.269 | -0.10 | +16.54 | +26.32 |
| O3 | -121.752 | +0.38 | +17.25 | +27.03 |
| O4 | -121.910 | +0.54 | +16.60 | +26.52 |
| O5 | -121.105 | -0.26 | +16.19 | +25.43 |
| O6 | -121.076 | -0.29 | +16.49 | +25.27 |
| O7 | -120.817 | -0.55 | +16.11 | +24.87 |
| O8 | -121.263 | -0.11 | +16.85 | +26.36 |
| O9 | -121.541 | +0.17 | +16.11 | +25.32 |
| O10 | -121.432 | +0.06 | +13.82 | +25.78 |

The Madelung potentials are Ewald sums over point charges at the other nuclei. A higher one binds electrons more tightly, but it leaves out the atom's own charge and the shapes of its neighbours, so it need not follow small shifts. Their energy, E = ½ Σ qV, is -14.97 eV per atom with the Bader charges and -41.69 with the nominal ones.

## Thermal expansion and heat capacity of polymorph S6

The phonons here are calculated in the learned interatomic potential that was used for the structure search.

A harmonic crystal doesn't expand. A real one does because its frequencies change with strain, so that straining it can lower the phonons' free energy at the cost of some elastic energy. Two routes are taken. The first expands to first order about the static structure, which gives every direction. The second finds the least of the free energy over several volumes, which also gives the bulk modulus against temperature, but it keeps the static shape of the cell at each volume. Neither includes the change of frequency that the phonons' own amplitudes bring.

### Polymorph S6

The structure (P1, 16 atoms) was taken from DFT and relaxed again in the learned potential, since phonons need a structure at rest in the forces that are used. Its volume went from 13.273 to 13.358 Å³ per atom, a change of 0.6%, and the furthest that an atom moved within the cell was 0.056 Å. The conventional cell is then a = 4.877, b = 6.941 and c = 7.373 Å, with α = 65.3°, β = 71.1° and γ = 78.1°.

The force constants come from moving each of the 16 atoms of the primitive cell by ±0.02 Å along three axes, in a supercell of 2864 atoms. On a mesh of 12×10×8 wave vectors, which avoids Γ, the frequencies reach 31.34 THz and average 13.39 THz. As interpolated, the lowest is imaginary, at 0.22i THz, and the 0.00% of the modes that are imaginary or under 0.1 THz are left out of every sum.

The softest interpolated modes were calculated again in supercells that hold their wave vectors, which are given in the conventional cell's reciprocal axes.

| q | Atoms in the supercell | Lowest mode as interpolated (THz) | Calculated directly (THz) |
| --- | --- | --- | --- |
| (−1/8, 0, 0) | 128 | 0.41i | 0.63 |

The mesh's modes are spread as follows, per atom of the crystal. Each mode is divided among the elements by their shares of its kinetic energy.

| Frequency (THz) | All | Be | O | Ti | Se |
| --- | --- | --- | --- | --- | --- |
| 0.00 to 1.04 | 0.0199 | 0.0005 | 0.0090 | 0.0015 | 0.0089 |
| 1.04 to 2.09 | 0.1395 | 0.0030 | 0.0612 | 0.0109 | 0.0644 |
| 2.09 to 3.13 | 0.1839 | 0.0045 | 0.0854 | 0.0103 | 0.0836 |
| 3.13 to 4.18 | 0.1699 | 0.0036 | 0.0818 | 0.0041 | 0.0804 |
| 4.18 to 5.22 | 0.1866 | 0.0025 | 0.1011 | 0.0088 | 0.0742 |
| 5.22 to 6.27 | 0.1616 | 0.0023 | 0.1042 | 0.0121 | 0.0430 |
| 6.27 to 7.31 | 0.1194 | 0.0026 | 0.0879 | 0.0124 | 0.0164 |
| 7.31 to 8.36 | 0.1439 | 0.0035 | 0.1066 | 0.0167 | 0.0170 |
| 8.36 to 9.40 | 0.1021 | 0.0041 | 0.0755 | 0.0093 | 0.0132 |
| 9.40 to 10.45 | 0.1279 | 0.0051 | 0.1004 | 0.0095 | 0.0128 |
| 10.45 to 11.49 | 0.1452 | 0.0090 | 0.1041 | 0.0167 | 0.0154 |
| 11.49 to 12.54 | 0.0754 | 0.0048 | 0.0569 | 0.0066 | 0.0070 |
| 12.54 to 13.58 | 0.1148 | 0.0108 | 0.0748 | 0.0119 | 0.0174 |
| 13.58 to 14.63 | 0.1224 | 0.0125 | 0.0795 | 0.0134 | 0.0171 |
| 14.63 to 15.67 | 0.0625 | 0.0049 | 0.0397 | 0.0071 | 0.0108 |
| 15.67 to 16.71 | 0.1208 | 0.0333 | 0.0646 | 0.0131 | 0.0098 |
| 16.71 to 17.76 | 0.0042 | 0.0019 | 0.0016 | 0.0003 | 0.0003 |
| 17.76 to 18.80 | 0.0625 | 0.0341 | 0.0262 | 0.0006 | 0.0016 |
| 18.80 to 19.85 | 0.0005 | 0.0002 | 0.0003 | 0.0000 | 0.0001 |
| 19.85 to 20.89 | 0.1085 | 0.0514 | 0.0487 | 0.0012 | 0.0072 |
| 20.89 to 21.94 | 0.1445 | 0.0428 | 0.0862 | 0.0017 | 0.0138 |
| 21.94 to 22.98 | 0.1645 | 0.0716 | 0.0748 | 0.0016 | 0.0164 |
| 22.98 to 24.03 | 0.0819 | 0.0124 | 0.0611 | 0.0020 | 0.0065 |
| 24.03 to 25.07 | 0.0697 | 0.0082 | 0.0530 | 0.0029 | 0.0055 |
| 25.07 to 26.12 | 0.0452 | 0.0062 | 0.0347 | 0.0012 | 0.0031 |
| 26.12 to 27.16 | 0.0499 | 0.0067 | 0.0392 | 0.0004 | 0.0036 |
| 27.16 to 28.21 | 0.0824 | 0.0100 | 0.0663 | 0.0010 | 0.0050 |
| 28.21 to 29.25 | 0.0667 | 0.0052 | 0.0541 | 0.0041 | 0.0033 |
| 29.25 to 30.30 | 0.0691 | 0.0069 | 0.0555 | 0.0039 | 0.0028 |
| 30.30 to 31.34 | 0.0547 | 0.0101 | 0.0405 | 0.0022 | 0.0019 |

#### Heat capacity and entropy

With x = hν/kT, a mode adds k·x²eˣ/(eˣ − 1)² to the heat capacity, k[x/(eˣ − 1) − ln(1 − e⁻ˣ)] to the entropy, and hν/2 + kT ln(1 − e⁻ˣ) to the free energy. These are averaged over the mesh, and given per atom. The mean square frequency is 255.38 THz², which corresponds to a Debye temperature of (h/k)·√(5⟨ν²⟩/3) = 990 K.

| T (K) | Free energy (meV) | Energy (meV) | Entropy (k) | Cv (k) | Cv (J/(g K)) |
| --- | --- | --- | --- | --- | --- |
| 0 | 83.07 | 83.07 | 0.0000 | 0.0000 | 0.0000 |
| 30 | 83.00 | 83.22 | 0.0817 | 0.1774 | 0.0510 |
| 40 | 82.91 | 83.41 | 0.1470 | 0.2823 | 0.0812 |
| 50 | 82.75 | 83.70 | 0.2214 | 0.3882 | 0.1116 |
| 75 | 82.05 | 84.81 | 0.4271 | 0.6388 | 0.1836 |
| 100 | 80.90 | 86.44 | 0.6422 | 0.8634 | 0.2482 |
| 125 | 79.29 | 88.52 | 0.8569 | 1.0648 | 0.3061 |
| 150 | 77.21 | 91.01 | 1.0674 | 1.2468 | 0.3584 |
| 200 | 71.74 | 97.09 | 1.4709 | 1.5638 | 0.4495 |
| 250 | 64.58 | 104.41 | 1.8489 | 1.8258 | 0.5248 |
| 300 | 55.84 | 112.75 | 2.2013 | 2.0377 | 0.5857 |
| 350 | 45.64 | 121.90 | 2.5285 | 2.2064 | 0.6342 |
| 400 | 34.09 | 131.71 | 2.8322 | 2.3398 | 0.6726 |
| 450 | 21.27 | 142.03 | 3.1142 | 2.4455 | 0.7030 |
| 500 | 7.28 | 152.75 | 3.3763 | 2.5296 | 0.7271 |
| 600 | −23.90 | 175.12 | 3.8491 | 2.6519 | 0.7623 |
| 700 | −58.90 | 198.34 | 4.2645 | 2.7338 | 0.7858 |
| 800 | −97.26 | 222.16 | 4.6334 | 2.7906 | 0.8022 |
| 900 | −138.64 | 246.39 | 4.9646 | 2.8313 | 0.8139 |
| 1000 | −182.74 | 270.93 | 5.2646 | 2.8615 | 0.8225 |

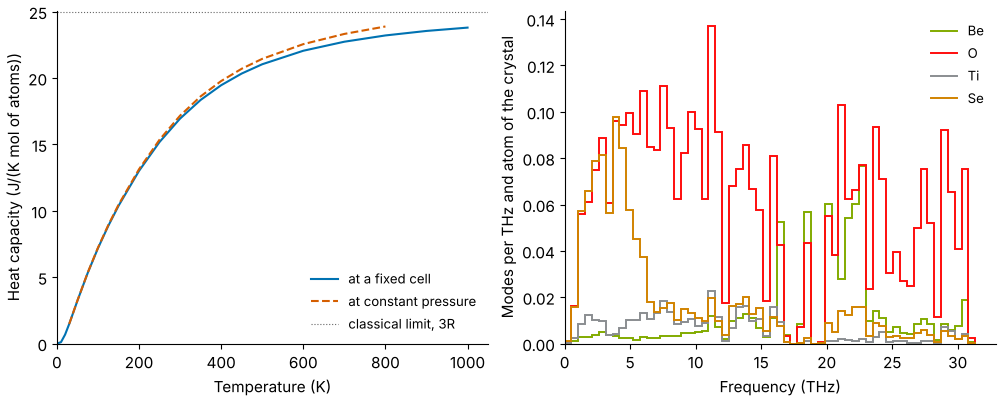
The lattice's heat capacity in S6 (left), and the density of the phonons from which it comes, divided among the elements by their shares of each mode's kinetic energy (right). The curve at constant pressure ends before the strain from warming passes 1.7% in the mean or 3% in one direction.

#### Stiffness

The cell was strained by ±0.6% in each of the six Voigt directions, with shears as engineering strains, and its atoms were relaxed each time. x, y and z are the Cartesian axes in which the conventional cell's unit vectors are a = (1.000, 0.000, 0.000), b = (0.207, 0.978, 0.000), c = (0.324, 0.359, 0.875). Stresses are in GPa, and positive in tension.

| Strain | xx | yy | zz | yz | xz | xy | Energy (meV/atom) | Largest shift (Å) |
| --- | --- | --- | --- | --- | --- | --- | --- | --- |
| +xx | 0.335 | 0.070 | 0.070 | −0.004 | −0.014 | 0.019 | 0.084 | 0.018 |
| −xx | −0.345 | −0.073 | −0.081 | 0.001 | 0.015 | −0.019 | 0.086 | 0.018 |
| +yy | 0.070 | 0.593 | 0.075 | −0.008 | −0.037 | 0.024 | 0.149 | 0.023 |
| −yy | −0.073 | −0.597 | −0.082 | 0.006 | 0.037 | −0.028 | 0.149 | 0.024 |
| +zz | 0.070 | 0.079 | 0.317 | 0.000 | −0.015 | 0.004 | 0.080 | 0.027 |
| −zz | −0.079 | −0.079 | −0.327 | −0.004 | 0.012 | −0.004 | 0.081 | 0.026 |
| +yz | −0.003 | −0.006 | 0.002 | 0.185 | −0.006 | 0.005 | 0.046 | 0.008 |
| −yz | 0.002 | 0.007 | −0.002 | −0.187 | 0.005 | −0.005 | 0.047 | 0.008 |
| +xz | −0.016 | −0.038 | −0.016 | −0.006 | 0.172 | −0.001 | 0.043 | 0.011 |
| −xz | 0.013 | 0.035 | 0.011 | 0.005 | −0.177 | 0.001 | 0.044 | 0.011 |
| +xy | 0.019 | 0.026 | 0.003 | 0.005 | 0.000 | 0.113 | 0.028 | 0.012 |
| −xy | −0.019 | −0.026 | −0.005 | −0.005 | 0.001 | −0.112 | 0.028 | 0.013 |

Each column of the stiffness is the difference between two such stresses over 0.012. So C₁₁ = (0.335 − (−0.345))/0.012 = 56.7 GPa. Making the matrix symmetric and giving it the relaxed structure's symmetry changes no entry by more than 0.1 GPa.

| C (GPa) | xx | yy | zz | yz | xz | xy |
| --- | --- | --- | --- | --- | --- | --- |
| xx | 56.7 | 11.9 | 12.5 | −0.4 | −2.4 | 3.2 |
| yy | 11.9 | 99.2 | 13.1 | −1.1 | −6.1 | 4.3 |
| zz | 12.5 | 13.1 | 53.7 | 0.4 | −2.2 | 0.7 |
| yz | −0.4 | −1.1 | 0.4 | 31.0 | −0.9 | 0.8 |
| xz | −2.4 | −6.1 | −2.2 | −0.9 | 29.1 | −0.1 |
| xy | 3.2 | 4.3 | 0.7 | 0.8 | −0.1 | 18.8 |

Its least eigenvalue is 18.3 GPa, so it resists every strain. Its inverse is the compliance S, and one over the sum of S's upper left nine entries is the static bulk modulus under even pressure, 29.0 GPa.

#### Grüneisen parameters

The force constants were calculated again in each of the twelve strained cells. A mode with eigenvector e and angular frequency ω then has γᵢ = −⟨e|∂D/∂εᵢ|e⟩/(2ω²) = −∂ln ω/∂εᵢ, where D is the dynamical matrix, and its volume parameter is the mean of γ along x, y and z. The optical modes at Γ are these. Modes within 0.005 THz share their mean. No separate long-range electric term is added to the phonons, so the splitting of longitudinal from transverse optical modes is missing at Γ and rough near it.

| Mode | THz | Mostly | γ xx | γ yy | γ zz | γ volume |
| --- | --- | --- | --- | --- | --- | --- |
| 4 | 2.31 | Se 56% | 1.30 | −0.98 | 1.34 | 0.55 |
| 5 | 2.61 | O 60% | 1.06 | −1.04 | 3.45 | 1.16 |
| 6 | 3.05 | O 65% | 1.18 | 0.77 | 0.96 | 0.97 |
| 7 | 3.83 | O 71% | 0.17 | 1.41 | 0.28 | 0.62 |
| 8 | 4.06 | Se 58% | 0.97 | 0.75 | 0.80 | 0.84 |
| 9 | 4.11 | Se 63% | 0.89 | −0.11 | 1.15 | 0.64 |
| 10 | 4.63 | Se 53% | −0.10 | 0.46 | 0.53 | 0.30 |
| 11 | 4.76 | O 81% | 1.36 | −1.12 | 1.30 | 0.51 |
| 12 | 5.23 | O 61% | 0.33 | 0.72 | 0.94 | 0.66 |
| 13 | 5.60 | O 61% | 0.22 | −0.39 | 0.47 | 0.10 |
| 14 | 5.86 | O 64% | 0.80 | −0.34 | 1.10 | 0.52 |
| 15 | 6.71 | O 88% | 0.11 | 0.62 | 0.82 | 0.52 |
| 16 | 7.32 | O 68% | 0.74 | 0.29 | 1.19 | 0.74 |
| 17 | 7.77 | O 71% | −0.04 | 0.36 | 0.39 | 0.24 |
| 18 | 7.94 | O 75% | 0.60 | 0.26 | 1.25 | 0.70 |
| 19 | 9.13 | O 78% | 0.45 | 0.96 | 0.41 | 0.61 |
| 20 | 9.59 | O 74% | 0.06 | 0.43 | 0.16 | 0.22 |
| 21 | 9.73 | O 62% | 0.23 | 0.52 | 0.47 | 0.41 |
| 22 | 10.20 | O 76% | 0.51 | 0.20 | 0.28 | 0.33 |
| 23 | 10.70 | O 63% | 0.39 | 0.26 | 0.61 | 0.42 |
| 24 | 11.31 | O 87% | 0.06 | 0.25 | 0.79 | 0.37 |
| 25 | 11.61 | O 77% | 0.43 | −0.23 | 0.25 | 0.15 |
| 26 | 13.18 | O 60% | 0.58 | 0.71 | 0.22 | 0.50 |
| 27 | 13.62 | O 62% | 0.45 | 0.57 | 0.94 | 0.65 |
| 28 | 13.81 | O 74% | 0.20 | 0.09 | 0.65 | 0.31 |
| 29 | 13.89 | O 69% | 0.14 | 0.21 | 0.15 | 0.17 |
| 30 | 14.76 | O 60% | 0.46 | 1.15 | 0.78 | 0.80 |
| 31 | 15.82 | O 71% | 0.35 | 0.95 | 0.42 | 0.57 |
| 32 | 16.27 | Be 49% | 0.32 | 0.57 | 0.24 | 0.38 |
| 33 | 18.54 | Be 56% | 0.73 | 0.61 | 0.53 | 0.62 |
| 34 | 19.87 | O 57% | 0.14 | 0.26 | 0.25 | 0.22 |
| 35 | 20.27 | Be 65% | 0.10 | 0.85 | 0.35 | 0.43 |
| 36 | 21.04 | O 81% | 0.29 | 0.26 | −0.06 | 0.16 |
| 37 | 21.44 | O 70% | 0.14 | 0.63 | 0.32 | 0.36 |
| 38 | 21.80 | Be 62% | 0.42 | 0.26 | 0.33 | 0.34 |
| 39 | 22.31 | Be 47% | 0.18 | 0.53 | 0.17 | 0.29 |
| 40 | 22.63 | Be 54% | 0.16 | 0.58 | 0.20 | 0.32 |
| 41 | 23.58 | O 84% | 0.35 | 0.08 | 0.00 | 0.15 |
| 42 | 24.12 | O 74% | 0.07 | 0.29 | −0.01 | 0.12 |
| 43 | 24.41 | O 75% | 0.22 | 0.20 | −0.05 | 0.13 |
| 44 | 26.58 | O 78% | 0.16 | 0.62 | −0.10 | 0.23 |
| 45 | 27.53 | O 84% | −0.06 | 0.20 | −0.25 | −0.03 |
| 46 | 28.55 | O 85% | 0.22 | 0.01 | 0.09 | 0.11 |
| 47 | 29.22 | O 83% | −0.07 | 0.11 | −0.17 | −0.04 |
| 48 | 30.11 | O 77% | 0.06 | 0.65 | −0.26 | 0.15 |

Over the whole mesh, with the branches numbered by frequency at each wave vector:

| Branch | Range (THz) | Mean γ | Its standard deviation | Heat capacity at 300 K (k) | Mostly |
| --- | --- | --- | --- | --- | --- |
| 1 | 0.22i to 1.73 | −0.55 | 1.67 | 0.995 | O 48% |
| 2 | 0.33 to 2.02 | 0.57 | 0.65 | 0.994 | Se 47% |
| 3 | 0.44 to 2.49 | 0.89 | 0.64 | 0.991 | Se 48% |
| 4 | 1.94 to 2.88 | 0.76 | 0.31 | 0.987 | Se 47% |
| 5 | 2.26 to 3.25 | 0.73 | 0.30 | 0.984 | O 48% |
| 6 | 2.64 to 3.49 | 0.77 | 0.29 | 0.979 | O 49% |
| 7 | 3.28 to 3.97 | 0.72 | 0.22 | 0.972 | O 50% |
| 8 | 3.72 to 4.26 | 0.54 | 0.17 | 0.966 | Se 49% |
| 9 | 4.07 to 4.59 | 0.50 | 0.19 | 0.962 | Se 52% |
| 10 | 4.33 to 4.92 | 0.64 | 0.23 | 0.956 | O 57% |
| 11 | 4.68 to 5.26 | 0.46 | 0.21 | 0.949 | O 59% |
| 12 | 5.01 to 5.55 | 0.46 | 0.22 | 0.942 | O 59% |
| 13 | 5.50 to 6.08 | 0.35 | 0.18 | 0.932 | O 66% |
| 14 | 5.87 to 6.50 | 0.47 | 0.17 | 0.923 | O 69% |
| 15 | 6.21 to 7.27 | 0.62 | 0.15 | 0.910 | O 74% |
| 16 | 6.88 to 7.55 | 0.59 | 0.18 | 0.895 | O 74% |
| 17 | 7.37 to 7.96 | 0.28 | 0.15 | 0.883 | O 75% |
| 18 | 7.89 to 8.36 | 0.58 | 0.16 | 0.870 | O 73% |
| 19 | 8.47 to 9.13 | 0.50 | 0.09 | 0.850 | O 74% |
| 20 | 8.89 to 9.76 | 0.41 | 0.09 | 0.833 | O 72% |
| 21 | 9.62 to 10.08 | 0.33 | 0.05 | 0.816 | O 82% |
| 22 | 10.09 to 10.70 | 0.39 | 0.07 | 0.799 | O 78% |
| 23 | 10.62 to 11.36 | 0.38 | 0.07 | 0.777 | O 71% |
| 24 | 10.92 to 11.57 | 0.34 | 0.06 | 0.767 | O 70% |
| 25 | 11.37 to 11.99 | 0.37 | 0.07 | 0.753 | O 77% |
| 26 | 12.17 to 13.28 | 0.32 | 0.11 | 0.714 | O 68% |
| 27 | 12.94 to 13.68 | 0.52 | 0.14 | 0.698 | O 63% |
| 28 | 13.47 to 14.00 | 0.44 | 0.14 | 0.678 | O 64% |
| 29 | 13.89 to 14.45 | 0.41 | 0.09 | 0.661 | O 66% |
| 30 | 14.75 to 15.36 | 0.65 | 0.09 | 0.631 | O 63% |
| 31 | 15.79 to 16.14 | 0.59 | 0.04 | 0.597 | O 68% |
| 32 | 16.23 to 16.80 | 0.39 | 0.04 | 0.578 | Be 47% |
| 33 | 18.20 to 18.78 | 0.59 | 0.02 | 0.508 | Be 55% |
| 34 | 19.84 to 20.33 | 0.34 | 0.03 | 0.452 | Be 47% |
| 35 | 20.29 to 21.15 | 0.33 | 0.09 | 0.429 | O 51% |
| 36 | 20.93 to 21.59 | 0.25 | 0.08 | 0.416 | O 70% |
| 37 | 21.38 to 21.96 | 0.29 | 0.04 | 0.398 | O 47% |
| 38 | 21.84 to 22.41 | 0.22 | 0.05 | 0.387 | O 49% |
| 39 | 22.31 to 22.77 | 0.32 | 0.03 | 0.373 | Be 50% |
| 40 | 22.65 to 23.50 | 0.25 | 0.04 | 0.361 | O 54% |
| 41 | 23.58 to 24.03 | 0.14 | 0.02 | 0.337 | O 78% |
| 42 | 24.09 to 24.90 | 0.13 | 0.02 | 0.320 | O 76% |
| 43 | 24.43 to 26.59 | 0.12 | 0.04 | 0.289 | O 77% |
| 44 | 26.55 to 27.60 | 0.11 | 0.08 | 0.254 | O 80% |
| 45 | 27.43 to 28.54 | 0.03 | 0.02 | 0.238 | O 80% |
| 46 | 28.58 to 29.27 | 0.07 | 0.03 | 0.214 | O 81% |
| 47 | 29.21 to 30.13 | 0.05 | 0.06 | 0.199 | O 81% |
| 48 | 30.10 to 31.34 | 0.13 | 0.05 | 0.185 | O 74% |

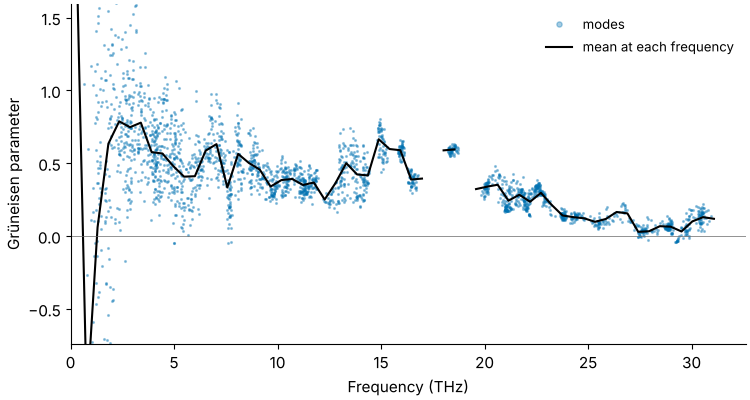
The volume Grüneisen parameters of 2,500 modes of S6 picked at random from the mesh, of which 33 lie outside the plot. A positive one softens as the crystal swells. Modes with a negative one hold 3.2% of the heat capacity at 300 K.

#### Expansion to first order

Warming at a fixed cell builds up a thermal pressure, positive in compression, whose slope with temperature is Σ c·γᵢ/V over the modes, where c is a mode's heat capacity. Letting the cell yield turns that into α = S·Σ c·γ/V. At 300 K, Cv = 2.0377 k per atom and V = 13.358 Å³ per atom, so Cv/V = 2.1060 MPa/K.

| Direction | γ, weighted by heat capacity | Thermal pressure's slope (MPa/K) | α (10⁻⁶/K) |
| --- | --- | --- | --- |
| xx | 0.467 | 0.983 | 11.13 |
| yy | 0.012 | 0.026 | −4.77 |
| zz | 0.859 | 1.808 | 32.75 |
| yz | 0.206 | 0.434 | 13.73 |
| xz | 0.231 | 0.487 | 19.71 |
| xy | 0.171 | 0.360 | 16.69 |

The first three add up to a volume coefficient of 39.1×10⁻⁶/K, and the shears are engineering strains. The tensor's principal values are −8.5, 9.0, 38.7×10⁻⁶/K. Zero-point motion alone swells the static cell by 0.97% in volume. The heat capacity at constant pressure adds T·V·α·C·α, which is 0.0266 k per atom at 300 K.

| T (K) | γ = αBV/Cv | α along a (10⁻⁶/K) | along b | along c | α volume | Volume over the static one (%) | Cp (J/(K mol of atoms)) |
| --- | --- | --- | --- | --- | --- | --- | --- |
| 30 | 1.015 | 1.67 | −4.32 | 11.98 | 6.42 | 0.976 | 1.478 |
| 40 | 0.950 | 2.65 | −4.87 | 15.76 | 9.56 | 0.984 | 2.353 |
| 50 | 0.894 | 3.52 | −5.07 | 18.73 | 12.37 | 0.995 | 3.238 |
| 75 | 0.793 | 5.21 | −4.94 | 24.03 | 18.05 | 1.034 | 5.334 |
| 100 | 0.728 | 6.45 | −4.51 | 27.60 | 22.42 | 1.084 | 7.219 |
| 125 | 0.684 | 7.41 | −3.98 | 30.20 | 25.95 | 1.145 | 8.912 |
| 150 | 0.650 | 8.21 | −3.42 | 32.17 | 28.90 | 1.214 | 10.447 |
| 200 | 0.600 | 9.47 | −2.36 | 34.86 | 33.47 | 1.370 | 13.129 |
| 250 | 0.565 | 10.42 | −1.44 | 36.49 | 36.75 | 1.546 | 15.354 |
| 300 | 0.538 | 11.12 | −0.71 | 37.49 | 39.10 | 1.736 | 17.163 |
| 350 | 0.519 | 11.65 | −0.14 | 38.12 | 40.82 | 1.936 | 18.613 |
| 400 | 0.504 | 12.06 | 0.31 | 38.54 | 42.08 | 2.144 | 19.769 |
| 450 | 0.494 | 12.37 | 0.67 | 38.82 | 43.04 | 2.357 | 20.694 |
| 500 | 0.485 | 12.61 | 0.94 | 39.01 | 43.76 | 2.574 | 21.439 |
| 600 | 0.474 | 12.95 | 1.34 | 39.26 | 44.78 | 3.017 | 22.547 |
| 700 | 0.466 | 13.17 | 1.61 | 39.39 | 45.44 | 3.468 | 23.317 |
| 800 | 0.461 | 13.32 | 1.79 | 39.48 | 45.88 | 3.925 | 23.878 |

Under 30 K the mesh is too coarse for the few modes that count. By 900 K the strain from warming has passed 1.7% in the mean or 3% in one direction, and a theory of first order gives no value.

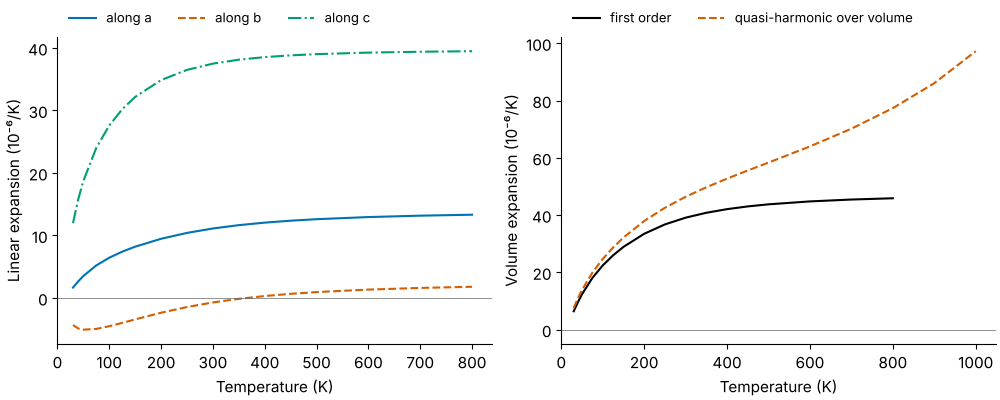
The coefficients of thermal expansion of S6, along the conventional cell's axes to first order (left) and of its volume (right). The first-order curves end before the strain from warming passes 1.7% in the mean or 3% in one direction. The quasi-harmonic curve ends where its least free energy leaves the volumes in the fit, or at 1,000 K.

#### The quasi-harmonic approximation over volume

At each of these volumes the cell's shape and the atoms were relaxed in the static potential, and the phonons were calculated again. Energies are in meV per atom, the static one being measured from the static minimum.

| Change (%) | Volume (Å³/atom) | Static energy | Static pressure (GPa) | Lowest mode (THz) | Mean (THz) | Phonons' free energy at 0 K | 300 K | 600 K | 900 K | In the fit |
| --- | --- | --- | --- | --- | --- | --- | --- | --- | --- | --- |
| −3.5 | 12.891 | 1.62 | 1.156 | 0.17i | 13.529 | 83.93 | 57.33 | −21.33 | −134.91 | yes |
| −2.0 | 13.091 | 0.51 | 0.625 | 0.20i | 13.468 | 83.55 | 56.68 | −22.45 | −136.53 | yes |
| −1.0 | 13.225 | 0.12 | 0.301 | 0.21i | 13.428 | 83.30 | 56.26 | −23.17 | −137.58 | yes |
| 0.0 | 13.358 | 0.00 | 0.000 | 0.24i | 13.390 | 83.07 | 55.84 | −23.90 | −138.65 | yes |
| 1.0 | 13.492 | 0.12 | −0.279 | 0.30i | 13.353 | 82.83 | 55.43 | −24.60 | −139.66 | yes |
| 2.0 | 13.626 | 0.46 | −0.536 | 0.27i | 13.316 | 82.60 | 54.99 | −25.40 | −140.82 | yes |
| 3.5 | 13.826 | 1.35 | −0.881 | 0.27i | 13.272 | 82.33 | 54.51 | −26.23 | −142.03 | yes |
| 5.0 | 14.026 | 2.65 | −1.190 | 0.30i | 13.219 | 82.00 | 53.86 | −27.36 | −143.68 | yes |
| 7.0 | 14.293 | 4.92 | −1.521 | 0.34i | 13.152 | 81.59 | 52.88 | −29.17 | −146.35 | yes |
| 9.5 | 14.627 | 8.43 | −1.820 | 0.40i | 13.078 | 81.13 | 51.34 | −32.05 | −150.58 | no |

Modes that are imaginary or under 0.1 THz are left out of the sums, and take their entropy with them. So the fit uses the longest run of volumes round the static one in which a real lowest mode keeps a third of its frequency, the share that is left out changes by under 0.05%, the cell relaxed, and the results lie on smooth curves.

The static energy is fitted by a third-order Birch–Murnaghan curve, which gives the calculated pressures within 0.02 GPa, and the phonons' free energy by a parabola, which misses it at 300 K by at most 0.088 meV per atom. Their sum F is least at the equilibrium volume. There B = V·∂²F/∂V², α = (∂s/∂V)/B with s the entropy, and Cp = Cv + T·V·B·α².

| T (K) | Volume (Å³/atom) | B (GPa) | α volume (10⁻⁶/K) | The same to first order | Cp (J/(K mol of atoms)) |
| --- | --- | --- | --- | --- | --- |
| 0 | 13.4869 | 27.7 | 0.0 | 0.0 | 0.000 |
| 50 | 13.4911 | 27.5 | 13.9 | 12.4 | 3.256 |
| 75 | 13.4967 | 27.4 | 19.9 | 18.1 | 5.349 |
| 100 | 13.5045 | 27.2 | 24.7 | 22.4 | 7.228 |
| 125 | 13.5132 | 26.9 | 28.7 | 26.0 | 8.916 |
| 150 | 13.5237 | 26.7 | 32.2 | 28.9 | 10.444 |
| 200 | 13.5476 | 26.2 | 37.9 | 33.5 | 13.112 |
| 250 | 13.5749 | 25.6 | 42.6 | 36.7 | 15.324 |
| 300 | 13.6051 | 25.0 | 46.4 | 39.1 | 17.123 |
| 350 | 13.6377 | 24.4 | 49.7 | 40.8 | 18.565 |
| 400 | 13.6728 | 23.8 | 52.7 | 42.1 | 19.717 |
| 450 | 13.7099 | 23.1 | 55.6 | 43.0 | 20.641 |
| 500 | 13.7489 | 22.5 | 58.3 | 43.8 | 21.389 |
| 600 | 13.8334 | 21.1 | 64.0 | 44.8 | 22.518 |
| 700 | 13.9263 | 19.7 | 70.2 | 45.4 | 23.332 |
| 800 | 14.0294 | 18.3 | 77.3 | 45.9 | 23.969 |
| 900 | 14.1441 | 16.7 | 86.1 | none | 24.516 |
| 1000 | 14.2742 | 15.0 | 97.2 | none | 25.038 |

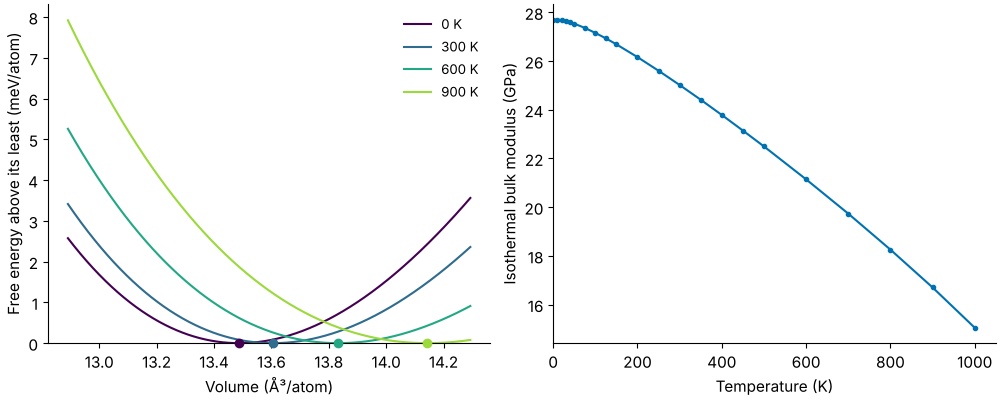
The fitted quasi-harmonic free energy of S6 against volume, each curve measured from its own lowest value, with a dot on each minimum that lies inside the range (left). The bulk modulus is the curvature at the minimum (right).

#### Error bars

The first-order calculation was repeated with a supercell of 1296 atoms, a mesh of 10×6×6 and strains of ±1.0%. Its lowest mode is 0.46i THz. At 300 K the two runs give the following.

| Run | α along a (10⁻⁶/K) | along b | along c | α volume | γ = αBV/Cv | Static B (GPa) | Cp (J/(K mol of atoms)) | Entropy (J/(K mol of atoms)) |
| --- | --- | --- | --- | --- | --- | --- | --- | --- |
| Main | 11.12 | −0.71 | 37.49 | 39.10 | 0.54 | 28.99 | 17.16 | 18.30 |
| Repeated | 11.65 | −2.09 | 37.69 | 39.26 | 0.54 | 28.99 | 17.17 | 18.30 |

The fit over volume was repeated without an outer volume.

| Fit | B (GPa) | α volume (10⁻⁶/K) |
| --- | --- | --- |
| All volumes | 25.02 | 46.40 |
| Without the smallest | 24.61 | 46.20 |
| Without the largest | 26.58 | 40.99 |

The potential was tested against r²SCAN+rVV10 in a cell of 16 atoms of S6, at rest and with every atom moved at random by about 0.06 Å along each axis, one way and then the opposite way. The part of the forces that changes sign is harmonic, and the part that keeps its sign is anharmonic.

| Part | DFT's rms force (eV/Å) | The potential's over DFT's, by least squares | Rms miss |
| --- | --- | --- | --- |
| Harmonic | 2.0379 | 1.00 | 2% |
| Anharmonic | 0.7108 | 0.98 | 3% |

Scaling each set of constants to match DFT gives a further row. The expansion goes as the cubic constants over the square of the harmonic ones, γ as their plain ratio, B as the harmonic ones, and the entropy as −1.5R times their logarithm.

| Value | Source | Arithmetic | Change |
| --- | --- | --- | --- |
| Volume expansion, first order (10⁻⁶/K) | supercell, mesh and strain | 39.26 − 39.10 | 0.16 |
| Volume expansion, first order (10⁻⁶/K) | the two theories | 46.40 − 39.10 | 7.30 |
| Volume expansion, first order (10⁻⁶/K) | the potential against DFT | 39.10 × (1.00²/0.98 − 1) | 0.80 |
| Volume expansion, quasi-harmonic over volume (10⁻⁶/K) | the two theories | 39.10 − 46.40 | −7.30 |
| Volume expansion, quasi-harmonic over volume (10⁻⁶/K) | the fit's range | 40.99 − 46.40 | −5.41 |
| Volume expansion, quasi-harmonic over volume (10⁻⁶/K) | the potential against DFT | 46.40 × (1.00²/0.98 − 1) | 0.95 |
| Grüneisen parameter, αBV/Cv | supercell, mesh and strain | 0.54 − 0.54 | 0.00 |
| Grüneisen parameter, αBV/Cv | the two theories | 7.30 × 0.0138, which is BV/Cv in 10⁶ K | 0.10 |
| Grüneisen parameter, αBV/Cv | the potential against DFT | 0.54 × (1.00/0.98 − 1) | 0.01 |
| Cp (J/(K mol of atoms)) | supercell, mesh and strain | 17.17 − 17.16 | 0.01 |
| Cp (J/(K mol of atoms)) | the expansion's bar | 2 × 7.35/56.13 × 0.22, which is Cp − Cv; 56.13 is the sum of the principal expansions without their signs | 0.06 |
| Vibrational entropy (J/(K mol of atoms)) | supercell, mesh and strain | 18.30 − 18.30 | 0.00 |
| Vibrational entropy (J/(K mol of atoms)) | the potential against DFT | 1.5R × ln 1.00 | 0.00 |
| Static bulk modulus (GPa) | supercell, mesh and strain | 28.99 − 28.99 | 0.00 |
| Static bulk modulus (GPa) | the potential against DFT | 28.99 × (1/1.00 − 1) | 0.00 |
| Bulk modulus, quasi-harmonic over volume (GPa) | the fit's range | 26.58 − 25.02 | 1.56 |
| Bulk modulus, quasi-harmonic over volume (GPa) | the potential against DFT | 25.02 × (1/1.00 − 1) | 0.00 |

A value's bar is the root of the sum of the squares of its changes, and at least one in the last place that is printed.

### The polymorph's values

| At 300 K | Value | Error bar | The bar covers |
| --- | --- | --- | --- |
| Volume expansion, first order (10⁻⁶/K) | 39.1 | ±7.3 | supercell, mesh and strain; the two theories; the potential against DFT |
| Volume expansion, quasi-harmonic over volume (10⁻⁶/K) | 46.4 | ±9.1 | the two theories; the fit's range; the potential against DFT |
| Grüneisen parameter, αBV/Cv | 0.54 | ±0.10 | supercell, mesh and strain; the two theories; the potential against DFT |
| Cp (J/(K mol of atoms)) | 17.16 | ±0.06 | supercell, mesh and strain; the expansion's bar |
| Vibrational entropy (J/(K mol of atoms)) | 18.30 | ±0.01 | supercell, mesh and strain; the potential against DFT |
| Static bulk modulus (GPa) | 29.0 | ±0.1 | supercell, mesh and strain; the potential against DFT |
| Bulk modulus, quasi-harmonic over volume (GPa) | 25.0 | ±1.6 | the fit's range; the potential against DFT |
| Cp (J/(g K)) | 0.593 | ±0.002 | supercell, mesh and strain; the expansion's bar |
| Debye temperature of the hot limit, from the mean square frequency (K) | 990 | not calculated | nothing |

The linear expansion of S6 at 300 K, to first order and in 10⁻⁶/K, is:

| Run | Along a | Along b | Along c | Least principal value | Middle | Greatest |
| --- | --- | --- | --- | --- | --- | --- |
| Main | 11.1 | −0.7 | 37.5 | −8.5 | 9.0 | 38.7 |
| Repeated with other settings | 11.7 | −2.1 | 37.7 | −8.4 | 8.7 | 39.0 |

As a test, six supercells were drawn from the harmonic phonons' own distribution of displacements, with zero-point motion. This is the rms force that the harmonic constants miss in them, as a share of the whole, at the first of 100, 300 and 600 K where it passes 40%. The test's supercell is smaller than the phonons', and has harmonic constants of its own. A large share need not shift an element's mean frequency much.

| T (K) | All atoms of S6 | Be | O | Ti | Se |
| --- | --- | --- | --- | --- | --- |
| 600 | 40% | 39% | 41% | 29% | 41% |

No bar covers anharmonicity beyond the quasi-harmonic level or the functional's error. The test against DFT enters only as overall ratios of the forces in a fixed cell, and strains nothing, so the potential's error can be far over these bars, most of all in the bulk modulus. With the force constants interpolated between the supercell's own wave vectors, S6 has imaginary modes down to 0.41i THz, which are left out of any sum that meets them. At q = (−1/8, 0, 0) in the conventional cell's reciprocal axes, interpolation gives 0.41i THz, and a supercell that holds that wave vector gives 0.63 THz. So that mode is an artefact of the interpolation. False softness tends to overstate the atoms' thermal motion, and makes other values that hang on the lowest modes less sure. For Se in S6 41% of the rms force isn't harmonic at 600 K, so that element's motion is rough from there. No separate long-range electric term is added to the phonons, so the splitting of longitudinal from transverse optical modes is missing at Γ and rough near it. Values above room temperature assume that the phase survives.

## Inelastic neutron scattering of polymorph S6

The phonons here are calculated in the learned interatomic potential that was used for the structure search.

A neutron that creates a phonon loses that phonon's energy, so the scattering at each momentum transfer Q maps the spectrum. For one mode of angular frequency ω and eigenvector e, the strength is |Σ b·exp(−Q·U·Q/2)·(Q·e)/√m|²·(n + 1)·ħ/(2ω). Σ runs over the primitive cell's N atoms, b is the natural element's coherent scattering length in pymatgen's table, U the atom's mean square displacement, m its mass and n the mode's occupation. The dynamical matrix is taken at Q with the atoms' positions in its phases, so e already holds the phase factor through which the atoms interfere. S(Q, E) is the sum of the strengths in an energy bin, averaged over the directions of Q, and divided by N and by the bin's width. Modes under 0.1 THz are left out.

### Polymorph S6

The phonons are the learned potential's, from a supercell of 2864 atoms. In each of 40 shells of Q, 0.25 1/Å thick, 100 vectors were drawn at random. The table gives S(Q, E) in thousandths of fm² per meV and atom, averaged over ranges of Q in 1/Å. Empty rows are skipped. Below the optical modes the scattering comes from few of the vectors, and is the least sure. Warming fills the low modes, but its thermal factor also weakens every one-phonon line, so the warm spectrum can lie under the cold one at high energies.

| Energy (meV) | 20 K, Q 0 to 2 | 20 K, Q 2 to 4 | 20 K, Q 4 to 6 | 20 K, Q 6 to 8 | 20 K, Q 8 to 10 | 300 K, Q 2 to 10 |
| --- | --- | --- | --- | --- | --- | --- |
| 0.0 to 2.6 | 1.3 | 5.1 | 8.3 | 24.8 | 30.2 | 114.1 |
| 2.6 to 5.2 | 5.1 | 42.8 | 127.1 | 185.7 | 326.5 | 510.9 |
| 5.2 to 7.8 | 5.2 | 39.5 | 130.5 | 193.2 | 305.1 | 382.7 |
| 7.8 to 10.4 | 4.6 | 34.8 | 110.3 | 161.6 | 234.9 | 238.2 |
| 10.4 to 13.0 | 4.3 | 31.9 | 109.9 | 160.3 | 237.4 | 194.3 |
| 13.0 to 15.6 | 3.0 | 19.3 | 61.4 | 93.8 | 156.8 | 102.9 |
| 15.6 to 18.1 | 3.6 | 24.2 | 72.1 | 114.5 | 191.0 | 107.7 |
| 18.1 to 20.7 | 2.7 | 20.3 | 60.3 | 90.9 | 151.5 | 78.3 |
| 20.7 to 23.3 | 2.0 | 16.2 | 46.4 | 68.7 | 104.6 | 53.5 |
| 23.3 to 25.9 | 2.1 | 16.8 | 44.9 | 71.5 | 105.8 | 49.9 |
| 25.9 to 28.5 | 1.4 | 11.3 | 29.2 | 47.7 | 67.3 | 31.3 |
| 28.5 to 31.1 | 1.7 | 10.3 | 29.6 | 48.1 | 68.3 | 30.8 |
| 31.1 to 33.7 | 1.9 | 12.7 | 33.8 | 52.8 | 88.5 | 36.2 |
| 33.7 to 36.3 | 1.1 | 6.9 | 19.7 | 32.7 | 45.2 | 19.9 |
| 36.3 to 38.9 | 1.2 | 8.7 | 25.8 | 38.0 | 60.7 | 24.2 |
| 38.9 to 41.5 | 1.4 | 8.4 | 24.7 | 40.7 | 61.8 | 20.1 |
| 41.5 to 44.1 | 1.3 | 6.6 | 20.1 | 32.0 | 51.1 | 17.6 |
| 44.1 to 46.7 | 1.5 | 7.4 | 24.8 | 37.1 | 61.6 | 21.6 |
| 46.7 to 49.2 | 1.8 | 9.1 | 26.5 | 43.4 | 69.1 | 23.8 |
| 49.2 to 51.8 | 0.3 | 1.5 | 4.5 | 6.3 | 9.3 | 3.5 |
| 51.8 to 54.4 | 1.0 | 6.4 | 21.1 | 30.6 | 50.8 | 17.6 |
| 54.4 to 57.0 | 0.9 | 5.2 | 17.5 | 30.3 | 44.6 | 15.7 |
| 57.0 to 59.6 | 1.0 | 6.7 | 20.6 | 33.0 | 51.3 | 17.6 |
| 59.6 to 62.2 | 0.4 | 2.3 | 6.5 | 11.9 | 19.6 | 6.2 |
| 62.2 to 64.8 | 0.4 | 2.4 | 6.3 | 10.5 | 14.9 | 5.4 |
| 64.8 to 67.4 | 0.8 | 5.6 | 15.2 | 23.8 | 37.5 | 13.7 |
| 67.4 to 70.0 | 1.2 | 7.9 | 21.6 | 37.9 | 58.9 | 22.2 |
| 75.2 to 77.8 | 1.3 | 10.3 | 20.1 | 42.5 | 56.7 | 22.5 |
| 80.4 to 82.9 | 0.3 | 3.1 | 6.5 | 14.2 | 16.9 | 6.8 |
| 82.9 to 85.5 | 1.3 | 8.6 | 17.6 | 34.8 | 51.2 | 19.3 |
| 85.5 to 88.1 | 1.1 | 8.8 | 20.4 | 36.2 | 54.2 | 19.8 |
| 88.1 to 90.7 | 1.3 | 8.0 | 19.1 | 37.5 | 48.2 | 18.7 |
| 90.7 to 93.3 | 1.4 | 9.0 | 25.9 | 44.8 | 64.1 | 23.6 |
| 93.3 to 95.9 | 1.0 | 8.1 | 21.1 | 38.2 | 54.2 | 20.1 |
| 95.9 to 98.5 | 0.4 | 3.4 | 7.1 | 14.3 | 19.2 | 7.1 |
| 98.5 to 101.1 | 0.4 | 4.1 | 8.7 | 16.2 | 23.4 | 8.2 |
| 101.1 to 103.7 | 0.3 | 2.1 | 4.1 | 9.5 | 11.6 | 4.2 |
| 103.7 to 106.3 | 0.3 | 2.6 | 4.5 | 9.3 | 11.2 | 4.3 |
| 106.3 to 108.9 | 0.2 | 1.5 | 2.7 | 6.4 | 7.5 | 2.8 |
| 108.9 to 111.5 | 0.2 | 2.6 | 4.5 | 10.2 | 10.7 | 4.3 |
| 111.5 to 114.0 | 0.5 | 2.8 | 5.0 | 13.1 | 15.6 | 5.4 |
| 114.0 to 116.6 | 0.6 | 2.9 | 5.4 | 12.2 | 17.0 | 5.6 |
| 116.6 to 119.2 | 0.2 | 1.2 | 2.2 | 5.9 | 6.0 | 2.3 |
| 119.2 to 121.8 | 0.6 | 2.8 | 5.7 | 12.4 | 16.1 | 5.5 |
| 121.8 to 124.4 | 0.5 | 2.7 | 4.9 | 11.3 | 13.9 | 4.9 |
| 124.4 to 127.0 | 0.6 | 3.9 | 6.2 | 15.0 | 19.0 | 6.7 |
| 127.0 to 129.6 | 0.1 | 0.3 | 0.3 | 1.8 | 1.5 | 0.6 |
| 129.6 to 132.2 | 0.0 | 0.0 | 0.0 | 0.0 | 0.0 | 0.0 |

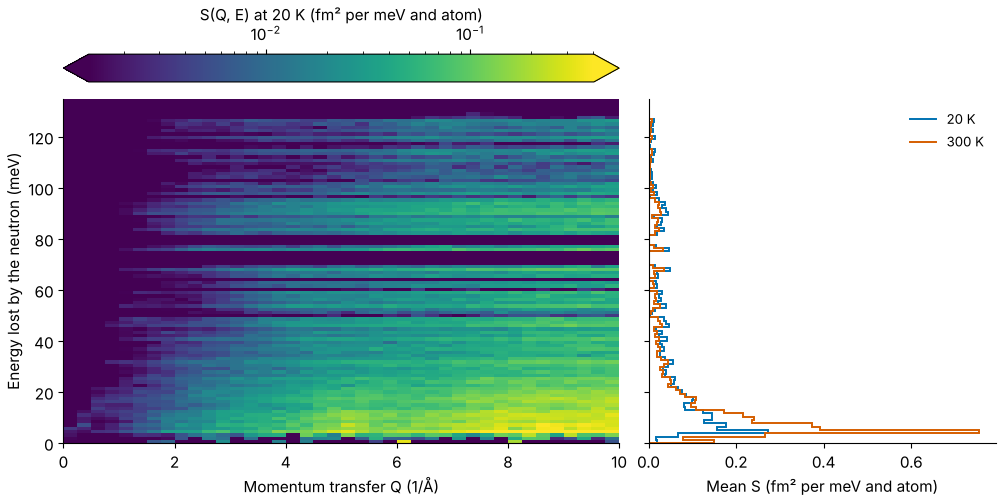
The coherent one-phonon scattering by a powder of S6 at 20 K (left, on a logarithmic scale), and its mean over Q from 2 to 10 1/Å at two temperatures (right). The speckle comes from sampling 100 vectors in each shell of Q.

These are the peaks of the mean spectrum at 20 K. A peak is a bin, 1.30 meV wide, that stands over three combined standard errors above the dip between it and any higher one. The search starts after the first bin that lies wholly above 0.1 THz, and at most the ten highest are listed.

| Energy (meV) | THz | S (fm² per meV and atom) | Standard error of S over ten batches of directions |
| --- | --- | --- | --- |
| 4.5 | 1.10 | 0.2730 | ±0.0092 |
| 17.5 | 4.23 | 0.1019 | ±0.0023 |
| 25.3 | 6.11 | 0.0604 | ±0.0016 |
| 31.8 | 7.68 | 0.0560 | ±0.0012 |
| 40.8 | 9.87 | 0.0421 | ±0.0011 |
| 46.0 | 11.12 | 0.0474 | ±0.0014 |
| 53.8 | 13.01 | 0.0398 | ±0.0005 |
| 68.0 | 16.45 | 0.0493 | ±0.0011 |
| 75.8 | 18.33 | 0.0475 | ±0.0013 |
| 90.1 | 21.78 | 0.0435 | ±0.0011 |

### Limits

As a test, six supercells were drawn from the harmonic phonons' own distribution of displacements, with zero-point motion. This is the rms force that the harmonic constants miss in them, as a share of the whole, at the first of 100, 300 and 600 K where it passes 40%. The test's supercell is smaller than the phonons', and has harmonic constants of its own. A large share need not shift an element's mean frequency much.

| T (K) | All atoms of S6 | Be | O | Ti | Se |
| --- | --- | --- | --- | --- | --- |
| 600 | 40% | 39% | 41% | 29% | 41% |

The bars cover the sampling alone. Incoherent scattering, absorption, scattering by several phonons and the modes' widths are left out, as is which Q and E an instrument can reach. With the force constants interpolated between the supercell's own wave vectors, S6 has imaginary modes down to 0.41i THz, which are left out of any sum that meets them. At q = (−1/8, 0, 0) in the conventional cell's reciprocal axes, interpolation gives 0.41i THz, and a supercell that holds that wave vector gives 0.63 THz. So that mode is an artefact of the interpolation. False softness tends to overstate the atoms' thermal motion, and makes other values that hang on the lowest modes less sure. For Se in S6 41% of the rms force isn't harmonic at 600 K, so that element's motion is rough from there. No separate long-range electric term is added to the phonons, so the splitting of longitudinal from transverse optical modes is missing at Γ and rough near it.

## Powder patterns and thermal motion of polymorph S6

DFT here is VASP in r²SCAN+rVV10.

The phonons here are calculated in the learned interatomic potential that was used for the structure search.

A powder pattern is how a laboratory would recognise the phase. The lines' places follow from the cell by Bragg's law, λ = 2d sin θ, and their strengths from the structure factor F = Σ f·exp(−2π² g·U·g)·exp(2πi g·r), summed over the atoms. Here g is the reciprocal vector of length 1/d, r an atom's place, U its tensor of mean square displacements, and f its scattering strength. For X-rays f starts at the atomic number and falls with sin θ/λ, and for neutrons it's a fixed length, which doesn't grow with the atomic number. Both come from standard tables for neutral, natural atoms. The wavelength is set to λ = 1.5406 Å (copper Kα₁) throughout.

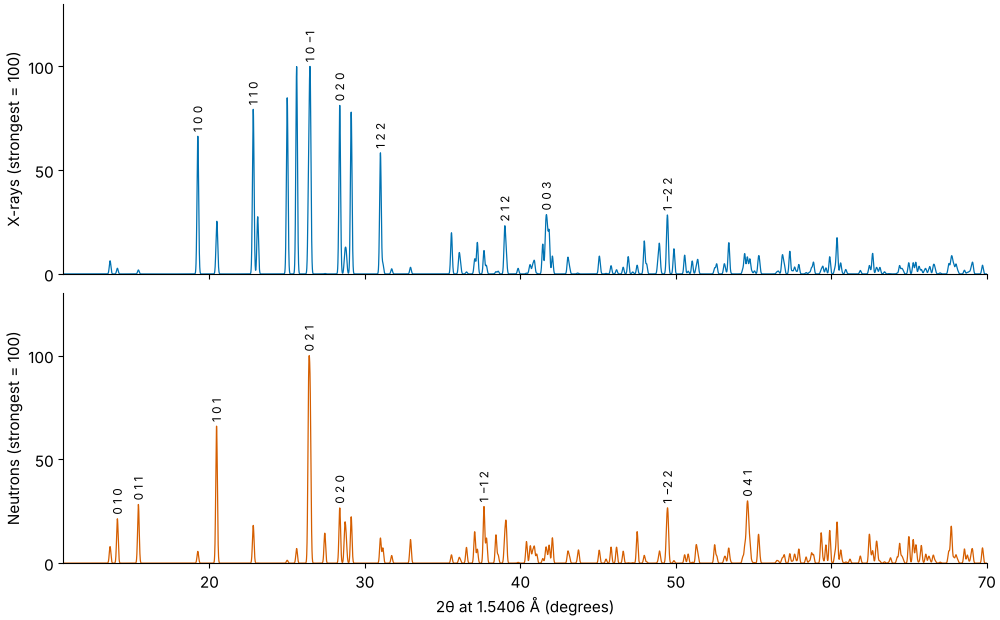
The calculated powder pattern of S6, for X-rays (top) and neutrons (bottom). Lines are given a full width of 0.12°, and some strong peaks are labelled, in the conventional cell of S6, by the reflection that adds the most at their top.

### Polymorph S6

DFT's static cell, in P1, has a = 4.868, b = 6.947 and c = 7.341 Å, with α = 65.1°, β = 71.2° and γ = 77.7°. The thermal strain comes from the learned potential's phonons in twelve strained cells. To first order it is the elastic compliance times Σ E·γ/V, where E is a mode's energy with its zero-point part, γ its Grüneisen tensor and V the volume. At 300 K that gives 0.52%, 0.21% and 1.25% along a, b and c. The cell then has a = 4.893, b = 6.961 and c = 7.433 Å, with α = 65.1°, β = 71.0° and γ = 77.4°, which is 1.7% larger in volume. The fractional coordinates are left as DFT's.

#### Thermal motion

An atom of mass m has U = Σ E·e·e*/(m·ω²), averaged over the mesh's wave vectors and summed over the branches, where E is a mode's energy with its zero-point part and e the atom's part of its eigenvector. These come from the learned potential's harmonic phonons, on a mesh of 12×10×8. A finite mesh misses a little of the longest waves' motion. At 300 K the distinct sites have the following, in Å², with B = 8π²U for the mean.

| Element and Wyckoff letter | x | y | z | Least U | Middle | Greatest | Mean U | B |
| --- | --- | --- | --- | --- | --- | --- | --- | --- |
| Be a | 0.7920 | 0.3185 | 0.3060 | 0.0090 | 0.0109 | 0.0120 | 0.0106 | 0.84 |
| Be a | 0.1995 | 0.6919 | 0.6862 | 0.0096 | 0.0104 | 0.0127 | 0.0109 | 0.86 |
| O a | 0.3582 | 0.0608 | 0.8763 | 0.0086 | 0.0173 | 0.0276 | 0.0178 | 1.41 |
| O a | 0.1258 | 0.4465 | 0.7529 | 0.0086 | 0.0139 | 0.0237 | 0.0154 | 1.21 |
| O a | 0.3606 | 0.6594 | 0.8684 | 0.0078 | 0.0120 | 0.0219 | 0.0139 | 1.10 |
| O a | 0.6256 | 0.5028 | 0.1267 | 0.0073 | 0.0090 | 0.0183 | 0.0115 | 0.91 |
| O a | 0.6331 | 0.3420 | 0.5267 | 0.0102 | 0.0155 | 0.0230 | 0.0162 | 1.28 |
| O a | 0.3830 | 0.8073 | 0.4526 | 0.0096 | 0.0176 | 0.0426 | 0.0233 | 1.84 |
| O a | 0.8986 | 0.8389 | 0.7183 | 0.0086 | 0.0120 | 0.0165 | 0.0123 | 0.97 |
| O a | 0.7129 | 0.1142 | 0.2891 | 0.0078 | 0.0185 | 0.0575 | 0.0279 | 2.21 |
| O a | 0.1213 | 0.3717 | 0.2422 | 0.0083 | 0.0174 | 0.0383 | 0.0213 | 1.68 |
| O a | 0.7845 | 0.8582 | 0.1084 | 0.0083 | 0.0185 | 0.0319 | 0.0196 | 1.55 |
| Ti a | 0.6172 | 0.8139 | 0.9331 | 0.0072 | 0.0089 | 0.0107 | 0.0090 | 0.71 |
| Se a | 0.4171 | 0.3948 | 0.0432 | 0.0070 | 0.0103 | 0.0148 | 0.0107 | 0.85 |
| Se a | 0.7393 | 0.8477 | 0.3541 | 0.0077 | 0.0092 | 0.0127 | 0.0099 | 0.78 |
| Se a | 0.2922 | 0.2616 | 0.6492 | 0.0084 | 0.0110 | 0.0163 | 0.0119 | 0.94 |

| T (K) | Mean U of Be | Mean U of O | Mean U of Ti | Mean U of Se |
| --- | --- | --- | --- | --- |
| 0 | 0.0038 | 0.0042 | 0.0017 | 0.0017 |
| 100 | 0.0055 | 0.0074 | 0.0035 | 0.0040 |
| 200 | 0.0080 | 0.0125 | 0.0062 | 0.0073 |
| 300 | 0.0108 | 0.0179 | 0.0090 | 0.0108 |
| 400 | 0.0137 | 0.0235 | 0.0118 | 0.0143 |
| 600 | 0.0197 | 0.0348 | 0.0175 | 0.0214 |
| 900 | 0.0290 | 0.0518 | 0.0262 | 0.0321 |

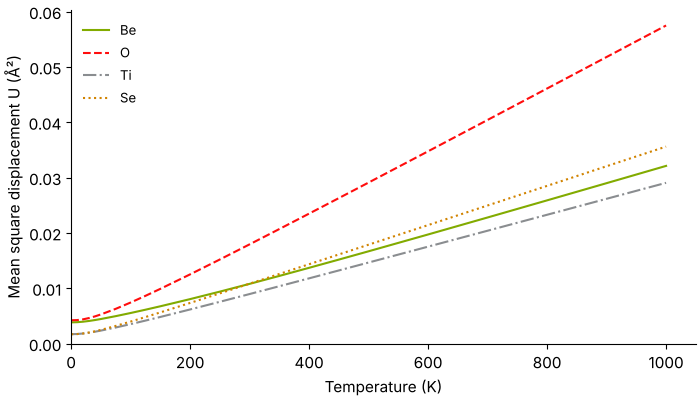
The harmonic mean square displacement along one direction in S6, averaged over directions and over each element's atoms. What remains at 0 K is zero-point motion.

#### The strongest X-ray line, worked through

For 0 1 2, d = 3.4754 Å, so 2θ = 25.61° and sin θ/λ = 0.1439 per Å. Each element's sum is over its atoms in the calculated cell of 16, and holds their phases and thermal factors.

| Element | f (electrons) | Sum, real part | Imaginary part |
| --- | --- | --- | --- |
| Be | 2.53 | 1.791 | −0.028 |
| O | 6.57 | 0.551 | −2.111 |
| Ti | 17.84 | −0.418 | −0.892 |
| Se | 29.46 | −2.811 | −0.585 |

Adding f times each sum gives |F| = 94.7 electrons. The line's strength is |F|² times the number of equivalent reflections, 2, times the Lorentz and polarisation factor (1 + cos²2θ)/(sin²θ·cos θ) = 37.9. Neutrons have the same form without the factor 1 + cos²2θ.

#### Lines

From 2θ = 3.1° to 70°, 180 distinct reflections reach 1% of the strongest for X-rays or for neutrons. These are the 150 strongest. Reflections that overlap are listed apart.

| h k l | d (Å) | 2θ (°) | Equivalents | X-ray F (electrons) | X-ray strength (strongest = 100) | Neutron F (fm) | Neutron strength (strongest = 100) |
| --- | --- | --- | --- | --- | --- | --- | --- |
| 0 0 1 | 6.4997 | 13.61 | 2 | 12.4 | 6.3 | 8.4 | 11.6 |
| 0 1 0 | 6.2838 | 14.08 | 2 | 8.4 | 2.7 | 14.2 | 31.1 |
| 0 1 1 | 5.7365 | 15.43 | 2 | 7.7 | 1.9 | 17.8 | 41.1 |
| 1 0 0 | 4.6057 | 19.26 | 2 | 57.3 | 66.4 | 9.9 | 8.2 |
| 1 0 1 | 4.3373 | 20.46 | 2 | 27.9 | 13.9 | 35.2 | 92.6 |
| 1 1 1 | 4.3289 | 20.50 | 2 | 27.6 | 13.6 | 7.9 | 4.6 |
| 1 1 0 | 3.8937 | 22.82 | 2 | 74.7 | 79.4 | 20.9 | 26.4 |
| 0 1 −1 | 3.8460 | 23.11 | 2 | 44.7 | 27.6 | 1.4 | 0.1 |
| 1 −1 0 | 3.5583 | 25.00 | 2 | 85.1 | 84.9 | 6.3 | 2.0 |
| 0 1 2 | 3.4754 | 25.61 | 2 | 94.7 | 100.0 | 14.6 | 10.3 |
| 0 2 1 | 3.3757 | 26.38 | 2 | 59.0 | 36.5 | 46.8 | 100.0 |
| 1 1 2 | 3.3689 | 26.44 | 2 | 53.1 | 29.4 | 29.3 | 39.0 |
| 1 0 −1 | 3.3620 | 26.49 | 2 | 84.6 | 74.5 | 43.7 | 86.6 |
| 0 0 2 | 3.2499 | 27.42 | 2 | 4.8 | 0.2 | 22.3 | 21.0 |
| 0 2 0 | 3.1419 | 28.38 | 2 | 95.0 | 81.1 | 31.0 | 38.3 |
| 1 −1 1 | 3.1069 | 28.71 | 2 | 32.4 | 9.2 | 25.2 | 24.7 |
| 1 2 1 | 3.0976 | 28.80 | 2 | 33.2 | 9.6 | 19.6 | 14.9 |
| 1 0 2 | 3.0641 | 29.12 | 2 | 95.8 | 78.0 | 29.3 | 32.5 |
| 1 2 2 | 2.8824 | 31.00 | 2 | 88.6 | 58.4 | 22.8 | 17.5 |
| 0 2 2 | 2.8683 | 31.16 | 2 | 25.6 | 4.8 | 17.8 | 10.6 |
| 1 1 −1 | 2.8184 | 31.72 | 2 | 18.8 | 2.5 | 12.9 | 5.3 |
| 1 2 0 | 2.7174 | 32.93 | 2 | 22.1 | 3.2 | 23.4 | 16.5 |
| 0 1 −2 | 2.5220 | 35.57 | 2 | 60.0 | 19.8 | 14.9 | 5.8 |
| 1 −2 0 | 2.4886 | 36.06 | 2 | 41.1 | 9.0 | 11.9 | 3.6 |
| 0 2 −1 | 2.4831 | 36.14 | 2 | 28.0 | 4.2 | 8.0 | 1.6 |
| −1 2 1 | 2.4575 | 36.53 | 2 | 13.7 | 1.0 | 21.1 | 11.0 |
| 1 1 3 | 2.4240 | 37.06 | 2 | 33.1 | 5.5 | 29.1 | 20.5 |
| 2 1 1 | 2.4209 | 37.11 | 2 | 21.9 | 2.4 | 9.9 | 2.4 |
| −1 1 2 | 2.4129 | 37.23 | 2 | 55.0 | 15.1 | 20.0 | 9.6 |
| 1 −1 2 | 2.3866 | 37.66 | 2 | 48.1 | 11.2 | 41.0 | 39.5 |
| 2 0 1 | 2.3774 | 37.81 | 2 | 28.6 | 3.9 | 19.9 | 9.2 |
| 1 0 −2 | 2.3760 | 37.83 | 2 | 4.9 | 0.1 | 19.2 | 8.6 |
| 0 1 3 | 2.3406 | 38.43 | 2 | 15.2 | 1.1 | 29.5 | 19.7 |
| 1 2 3 | 2.3323 | 38.57 | 2 | 16.9 | 1.3 | 15.7 | 5.6 |
| 2 1 2 | 2.3081 | 38.99 | 2 | 68.3 | 21.0 | 26.8 | 15.9 |
| 2 0 0 | 2.3028 | 39.08 | 2 | 46.9 | 9.9 | 34.6 | 26.3 |
| 0 3 1 | 2.2601 | 39.85 | 2 | 25.0 | 2.7 | 5.1 | 0.6 |
| 2 1 0 | 2.2312 | 40.39 | 2 | 9.7 | 0.4 | 27.0 | 15.1 |
| 1 3 2 | 2.2181 | 40.64 | 2 | 28.4 | 3.3 | 23.8 | 11.6 |
| 1 −2 1 | 2.2103 | 40.79 | 2 | 31.7 | 4.1 | 19.6 | 7.9 |
| 1 3 1 | 2.2047 | 40.90 | 2 | 38.8 | 6.1 | 23.3 | 11.0 |
| 1 0 3 | 2.1968 | 41.05 | 2 | 8.6 | 0.3 | 17.7 | 6.3 |
| 0 3 2 | 2.1772 | 41.44 | 2 | 60.4 | 14.4 | 12.8 | 3.2 |
| 2 0 2 | 2.1687 | 41.61 | 2 | 49.3 | 9.5 | 11.9 | 2.8 |
| 0 0 3 | 2.1666 | 41.65 | 2 | 55.5 | 12.0 | 18.9 | 7.0 |
| 2 2 2 | 2.1645 | 41.70 | 2 | 49.8 | 9.6 | 12.7 | 3.1 |
| 1 2 −1 | 2.1618 | 41.75 | 2 | 57.3 | 12.7 | 8.3 | 1.3 |
| 2 2 1 | 2.1568 | 41.85 | 2 | 70.8 | 19.3 | 25.3 | 12.4 |
| −1 2 2 | 2.1466 | 42.06 | 2 | 47.6 | 8.6 | 30.4 | 17.8 |
| 2 −1 0 | 2.0993 | 43.05 | 2 | 45.9 | 7.6 | 20.6 | 7.8 |
| 0 3 0 | 2.0946 | 43.15 | 2 | 29.5 | 3.1 | 15.4 | 4.4 |
| 2 −1 1 | 2.0678 | 43.74 | 2 | 4.6 | 0.1 | 21.8 | 8.6 |
| 2 0 −1 | 2.0098 | 45.07 | 2 | 47.5 | 7.4 | 23.0 | 9.0 |
| 2 1 3 | 1.9915 | 45.51 | 2 | 9.1 | 0.3 | 13.0 | 2.8 |
| 1 3 0 | 1.9782 | 45.83 | 2 | 35.6 | 4.0 | 26.1 | 11.3 |
| 2 2 3 | 1.9639 | 46.19 | 2 | 25.6 | 2.0 | 26.1 | 11.2 |
| 2 2 0 | 1.9469 | 46.61 | 2 | 32.7 | 3.2 | 22.8 | 8.4 |
| −2 1 1 | 1.9342 | 46.94 | 2 | 53.0 | 8.4 | 4.3 | 0.3 |
| 0 3 3 | 1.9122 | 47.51 | 2 | 38.1 | 4.2 | 37.7 | 22.1 |
| 2 1 −1 | 1.8950 | 47.97 | 2 | 74.8 | 15.8 | 18.8 | 5.4 |
| −1 3 1 | 1.8895 | 48.12 | 2 | 41.0 | 4.7 | 7.9 | 0.9 |
| 2 −1 2 | 1.8628 | 48.85 | 2 | 45.6 | 5.7 | 7.6 | 0.9 |
| −1 1 3 | 1.8596 | 48.94 | 2 | 68.2 | 12.6 | 22.0 | 7.2 |
| 0 1 −3 | 1.8437 | 49.39 | 2 | 24.3 | 1.6 | 26.5 | 10.3 |
| 1 −3 0 | 1.8424 | 49.43 | 2 | 66.6 | 11.7 | 25.9 | 9.8 |
| 1 −1 3 | 1.8416 | 49.45 | 2 | 45.6 | 5.5 | 17.2 | 4.3 |
| 1 −2 2 | 1.8403 | 49.49 | 2 | 73.1 | 14.1 | 38.6 | 21.7 |
| 2 0 3 | 1.8391 | 49.52 | 2 | 12.7 | 0.4 | 19.4 | 5.5 |
| 1 1 4 | 1.8269 | 49.88 | 2 | 68.5 | 12.2 | 11.0 | 1.7 |
| 0 3 −1 | 1.8036 | 50.57 | 2 | 60.1 | 9.1 | 20.4 | 5.9 |
| 2 3 1 | 1.7961 | 50.79 | 2 | 23.2 | 1.3 | 21.4 | 6.4 |
| −1 3 2 | 1.7876 | 51.05 | 2 | 48.2 | 5.7 | 3.6 | 0.2 |
| −1 2 3 | 1.7794 | 51.30 | 2 | 12.2 | 0.4 | 14.4 | 2.8 |
| 2 −2 0 | 1.7792 | 51.31 | 2 | 32.5 | 2.6 | 25.9 | 9.2 |
| 2 3 3 | 1.7759 | 51.41 | 2 | 52.2 | 6.6 | 21.2 | 6.2 |
| 0 1 4 | 1.7418 | 52.50 | 2 | 34.8 | 2.8 | 31.1 | 12.7 |
| 0 2 4 | 1.7377 | 52.63 | 2 | 45.8 | 4.8 | 19.4 | 4.9 |
| 1 4 2 | 1.7231 | 53.11 | 2 | 43.3 | 4.2 | 14.3 | 2.6 |
| −2 2 1 | 1.7209 | 53.18 | 2 | 28.0 | 1.8 | 16.7 | 3.6 |
| 1 2 −2 | 1.7154 | 53.37 | 2 | 25.1 | 1.4 | 15.6 | 3.1 |
| 1 3 4 | 1.7141 | 53.41 | 2 | 79.5 | 14.0 | 25.0 | 8.1 |
| 0 4 2 | 1.6878 | 54.31 | 2 | 30.9 | 2.0 | 18.3 | 4.2 |
| 2 2 4 | 1.6845 | 54.43 | 2 | 66.0 | 9.2 | 19.1 | 4.5 |
| 1 3 −1 | 1.6838 | 54.45 | 2 | 13.8 | 0.4 | 24.5 | 7.5 |
| 2 0 −2 | 1.6810 | 54.55 | 2 | 17.4 | 0.6 | 35.3 | 15.4 |
| 0 4 1 | 1.6797 | 54.59 | 2 | 58.1 | 7.1 | 41.7 | 21.5 |
| 1 0 4 | 1.6778 | 54.66 | 2 | 22.9 | 1.1 | 43.9 | 23.8 |
| 1 −3 1 | 1.6750 | 54.76 | 2 | 57.9 | 7.0 | 33.1 | 13.5 |
| 1 4 3 | 1.6596 | 55.31 | 2 | 55.4 | 6.3 | 38.5 | 18.0 |
| 2 1 4 | 1.6577 | 55.38 | 2 | 48.6 | 4.8 | 20.5 | 5.1 |
| 3 1 2 | 1.6188 | 56.83 | 2 | 48.4 | 4.5 | 14.6 | 2.5 |
| 3 1 1 | 1.6176 | 56.88 | 2 | 53.1 | 5.4 | 10.6 | 1.3 |
| 0 3 4 | 1.6151 | 56.97 | 2 | 47.2 | 4.3 | 22.1 | 5.7 |
| 1 1 −3 | 1.6058 | 57.33 | 2 | 76.1 | 10.9 | 24.0 | 6.6 |
| 2 3 4 | 1.5980 | 57.64 | 2 | 41.9 | 3.3 | 23.4 | 6.2 |
| 3 0 1 | 1.5911 | 57.91 | 2 | 48.5 | 4.3 | 29.6 | 9.9 |
| 3 2 2 | 1.5795 | 58.38 | 2 | 19.3 | 0.7 | 19.7 | 4.3 |
| 0 4 0 | 1.5709 | 58.73 | 2 | 39.7 | 2.8 | 25.1 | 7.0 |
| −2 2 2 | 1.5679 | 58.85 | 2 | 56.1 | 5.6 | 22.9 | 5.8 |
| 3 0 2 | 1.5560 | 59.35 | 2 | 33.1 | 1.9 | 44.0 | 21.0 |
| 2 −2 2 | 1.5534 | 59.45 | 2 | 45.1 | 3.5 | 15.3 | 2.5 |
| 2 4 2 | 1.5488 | 59.65 | 2 | 41.2 | 2.9 | 34.4 | 12.8 |
| 3 2 1 | 1.5430 | 59.90 | 2 | 69.7 | 8.3 | 46.2 | 22.9 |
| 3 0 0 | 1.5352 | 60.23 | 2 | 38.7 | 2.5 | 24.7 | 6.5 |
| 2 4 3 | 1.5330 | 60.33 | 2 | 31.7 | 1.7 | 17.8 | 3.4 |
| 0 2 −3 | 1.5322 | 60.36 | 2 | 69.9 | 8.2 | 39.1 | 16.2 |
| 2 0 4 | 1.5321 | 60.37 | 2 | 55.2 | 5.1 | 17.4 | 3.2 |
| 1 4 0 | 1.5316 | 60.39 | 2 | 43.7 | 3.2 | 26.6 | 7.5 |
| 3 2 3 | 1.5268 | 60.60 | 2 | 54.2 | 4.9 | 29.0 | 8.9 |
| 1 4 4 | 1.5133 | 61.20 | 2 | 4.8 | 0.0 | 16.5 | 2.8 |
| −1 4 1 | 1.4986 | 61.86 | 2 | 32.5 | 1.7 | 22.0 | 5.0 |
| 1 2 5 | 1.4861 | 62.44 | 2 | 49.8 | 3.9 | 43.4 | 19.0 |
| −1 1 4 | 1.4843 | 62.53 | 2 | 21.2 | 0.7 | 21.3 | 4.6 |
| 2 −3 0 | 1.4816 | 62.65 | 2 | 54.3 | 4.6 | 6.7 | 0.5 |
| 2 4 1 | 1.4815 | 62.66 | 2 | 58.8 | 5.4 | 28.5 | 8.1 |
| 3 −1 1 | 1.4769 | 62.87 | 2 | 20.5 | 0.6 | 18.5 | 3.4 |
| −2 3 1 | 1.4765 | 62.89 | 2 | 33.7 | 1.7 | 28.4 | 8.0 |
| −1 4 2 | 1.4752 | 62.96 | 2 | 31.3 | 1.5 | 27.7 | 7.7 |
| 3 3 2 | 1.4575 | 63.81 | 2 | 4.6 | 0.0 | 19.5 | 3.7 |
| 1 1 5 | 1.4488 | 64.24 | 2 | 15.2 | 0.3 | 20.9 | 4.2 |
| 1 −4 0 | 1.4458 | 64.39 | 2 | 39.9 | 2.3 | 30.2 | 8.8 |
| 0 1 −4 | 1.4457 | 64.39 | 2 | 26.3 | 1.0 | 17.4 | 2.9 |
| 3 3 3 | 1.4430 | 64.53 | 2 | 35.2 | 1.8 | 18.6 | 3.3 |
| 0 4 4 | 1.4341 | 64.98 | 2 | 58.6 | 4.9 | 34.9 | 11.6 |
| 3 2 0 | 1.4337 | 65.00 | 2 | 19.5 | 0.5 | 28.1 | 7.5 |
| −2 1 3 | 1.4285 | 65.27 | 2 | 61.7 | 5.4 | 41.8 | 16.5 |
| 2 3 −1 | 1.4253 | 65.43 | 2 | 61.9 | 5.4 | 32.4 | 9.9 |
| 2 2 5 | 1.4243 | 65.48 | 2 | 16.3 | 0.4 | 21.5 | 4.3 |
| 3 −1 2 | 1.4212 | 65.64 | 2 | 51.0 | 3.6 | 7.8 | 0.6 |
| 1 0 −4 | 1.4192 | 65.75 | 2 | 14.8 | 0.3 | 19.3 | 3.5 |
| 1 3 −2 | 1.4182 | 65.80 | 2 | 37.1 | 1.9 | 32.8 | 10.1 |
| 3 0 −1 | 1.4129 | 66.08 | 2 | 40.5 | 2.3 | 25.9 | 6.2 |
| 3 2 4 | 1.4079 | 66.34 | 2 | 47.4 | 3.1 | 13.9 | 1.8 |
| 2 0 −3 | 1.4037 | 66.57 | 2 | 49.9 | 3.4 | 21.1 | 4.1 |
| −1 3 4 | 1.3859 | 67.54 | 2 | 34.7 | 1.6 | 21.5 | 4.2 |
| −1 4 3 | 1.3853 | 67.57 | 2 | 32.2 | 1.4 | 19.3 | 3.3 |
| 3 1 4 | 1.3834 | 67.67 | 2 | 42.3 | 2.3 | 26.3 | 6.2 |
| 2 1 5 | 1.3827 | 67.71 | 2 | 24.3 | 0.8 | 18.7 | 3.2 |
| −2 2 3 | 1.3824 | 67.72 | 2 | 56.3 | 4.1 | 45.5 | 18.6 |
| 0 1 5 | 1.3814 | 67.78 | 2 | 59.7 | 4.7 | 8.0 | 0.6 |
| 3 1 −1 | 1.3797 | 67.88 | 2 | 54.2 | 3.8 | 20.5 | 3.7 |
| −3 1 1 | 1.3773 | 68.01 | 2 | 59.3 | 4.6 | 24.9 | 5.6 |
| 1 5 3 | 1.3753 | 68.12 | 2 | 34.7 | 1.6 | 16.4 | 2.4 |
| 2 −2 3 | 1.3676 | 68.56 | 2 | 37.5 | 1.8 | 33.5 | 9.9 |
| 3 3 4 | 1.3644 | 68.74 | 2 | 23.0 | 0.7 | 25.3 | 5.6 |
| 0 3 5 | 1.3601 | 68.99 | 2 | 43.4 | 2.4 | 23.3 | 4.7 |
| 2 4 0 | 1.3587 | 69.07 | 2 | 21.5 | 0.6 | 22.9 | 4.6 |
| 0 5 2 | 1.3586 | 69.08 | 2 | 41.6 | 2.2 | 21.2 | 3.9 |
| 1 4 −1 | 1.3582 | 69.10 | 2 | 45.8 | 2.6 | 5.3 | 0.2 |
| 1 0 5 | 1.3476 | 69.72 | 2 | 58.4 | 4.2 | 35.2 | 10.7 |

### Limits

As a test, six supercells were drawn from the harmonic phonons' own distribution of displacements, with zero-point motion. This is the rms force that the harmonic constants miss in them, as a share of the whole, at the first of 100, 300 and 600 K where it passes 40%. The test's supercell is smaller than the phonons', and has harmonic constants of its own. A large share need not shift an element's mean frequency much.

| T (K) | All atoms of S6 | Be | O | Ti | Se |
| --- | --- | --- | --- | --- | --- |
| 600 | 40% | 39% | 41% | 29% | 41% |

Texture, absorption, anomalous scattering and diffuse scattering are left out. With the force constants interpolated between the supercell's own wave vectors, S6 has imaginary modes down to 0.41i THz, which are left out of any sum that meets them. At q = (−1/8, 0, 0) in the conventional cell's reciprocal axes, interpolation gives 0.41i THz, and a supercell that holds that wave vector gives 0.63 THz. So that mode is an artefact of the interpolation. False softness tends to overstate the atoms' thermal motion, and makes other values that hang on the lowest modes less sure. For Se in S6 41% of the rms force isn't harmonic at 600 K, so that element's motion is rough from there. No separate long-range electric term is added to the phonons, so the splitting of longitudinal from transverse optical modes is missing at Γ and rough near it.



Further known sources of error: the form of the fit or interpolation.

## Local structure and the atoms' vibrations of polymorph S6

The phonons here are calculated in the learned interatomic potential that was used for the structure search.

Total scattering and X-ray absorption fine structure see distances between atoms, blurred by vibration. Neighbours tend to move together, so the blur is less than their separate motions would give. For two atoms joined by the unit vector d, the mean square relative displacement is σ² = d·U₁·d + d·U₂·d − 2⟨(d·u₁)(d·u₂)⟩, where U is an atom's own mean square displacement and the last term is summed over all the phonons with their phases.

### Polymorph S6

The phonons are the learned potential's, from a supercell of 2864 atoms and a mesh of 12×10×8 wave vectors. Distances are those of its static structure, with no thermal expansion.

#### Near contacts

Each row is a set of contacts that symmetry makes equal, in the first shell of its two elements. Two elements are listed if their shortest distance is within 1.25 times the larger of their nearest-neighbour distances. A shell ends at the widest gap in their distances that begins within 1.35 times the shortest. σ² is in Å². The last column is the share of the two atoms' separate motion at 300 K that their moving together removes.

| Pair | Length (Å) | In the primitive cell | σ² at 20 K | σ² at 100 K | σ² at 200 K | σ² at 300 K | σ² at 450 K | σ² at 600 K | Correlation |
| --- | --- | --- | --- | --- | --- | --- | --- | --- | --- |
| Be–O | 1.588 | 1 | 0.0036 | 0.0036 | 0.0037 | 0.0040 | 0.0045 | 0.0053 | 82% |
| Be–O | 1.598 | 1 | 0.0036 | 0.0036 | 0.0038 | 0.0041 | 0.0047 | 0.0055 | 78% |
| Be–O | 1.602 | 1 | 0.0038 | 0.0038 | 0.0040 | 0.0043 | 0.0051 | 0.0060 | 76% |
| Be–O | 1.612 | 1 | 0.0039 | 0.0039 | 0.0040 | 0.0043 | 0.0050 | 0.0059 | 81% |
| Be–O | 1.624 | 1 | 0.0041 | 0.0041 | 0.0043 | 0.0046 | 0.0054 | 0.0064 | 76% |
| Be–O | 1.633 | 1 | 0.0041 | 0.0042 | 0.0043 | 0.0047 | 0.0055 | 0.0066 | 80% |
| Be–O | 1.667 | 1 | 0.0044 | 0.0045 | 0.0047 | 0.0052 | 0.0063 | 0.0075 | 75% |
| Be–O | 1.686 | 1 | 0.0047 | 0.0048 | 0.0051 | 0.0057 | 0.0069 | 0.0084 | 72% |
| Ti–O | 1.683 | 1 | 0.0015 | 0.0015 | 0.0016 | 0.0016 | 0.0018 | 0.0020 | 92% |
| Ti–O | 1.878 | 1 | 0.0022 | 0.0022 | 0.0024 | 0.0026 | 0.0032 | 0.0039 | 85% |
| Ti–O | 1.882 | 1 | 0.0023 | 0.0023 | 0.0025 | 0.0028 | 0.0035 | 0.0043 | 87% |
| Ti–O | 2.033 | 1 | 0.0026 | 0.0027 | 0.0031 | 0.0036 | 0.0047 | 0.0058 | 80% |
| Ti–O | 2.079 | 1 | 0.0030 | 0.0032 | 0.0038 | 0.0046 | 0.0062 | 0.0078 | 76% |
| Se–O | 1.653 | 1 | 0.0015 | 0.0015 | 0.0015 | 0.0016 | 0.0018 | 0.0020 | 95% |
| Se–O | 1.673 | 1 | 0.0015 | 0.0015 | 0.0016 | 0.0017 | 0.0019 | 0.0022 | 94% |
| Se–O | 1.677 | 1 | 0.0015 | 0.0015 | 0.0016 | 0.0017 | 0.0019 | 0.0023 | 90% |
| Se–O | 1.681 | 1 | 0.0016 | 0.0016 | 0.0016 | 0.0017 | 0.0019 | 0.0023 | 91% |
| Se–O | 1.685 | 1 | 0.0016 | 0.0016 | 0.0016 | 0.0017 | 0.0019 | 0.0023 | 94% |
| Se–O | 1.699 | 1 | 0.0017 | 0.0017 | 0.0017 | 0.0018 | 0.0021 | 0.0025 | 90% |
| Se–O | 1.723 | 1 | 0.0018 | 0.0018 | 0.0019 | 0.0020 | 0.0024 | 0.0028 | 94% |
| Se–O | 1.736 | 1 | 0.0018 | 0.0018 | 0.0018 | 0.0020 | 0.0023 | 0.0028 | 87% |
| Se–O | 1.749 | 1 | 0.0019 | 0.0019 | 0.0019 | 0.0021 | 0.0025 | 0.0030 | 91% |

Where a shell is narrow, a measurement sees its thermal σ² and the static variance of its lengths added together. By kind, and split at any gap of over 0.2 Å, these are:

| Pair | Contacts in the primitive cell | Mean length (Å) | Static variance (Å²) | Thermal σ² at 20 K (Å²) | At 300 K | Range of lengths (Å) | Range of σ² at 300 K |
| --- | --- | --- | --- | --- | --- | --- | --- |
| Be–O | 8 | 1.626 | 0.0010 | 0.0040 | 0.0046 | 1.588 to 1.686 | 0.0040 to 0.0057 |
| Ti–O | 5 | 1.911 | 0.0194 | 0.0023 | 0.0031 | 1.683 to 2.079 | 0.0016 to 0.0046 |
| Se–O | 9 | 1.697 | 0.0009 | 0.0016 | 0.0018 | 1.653 to 1.749 | 0.0016 to 0.0021 |

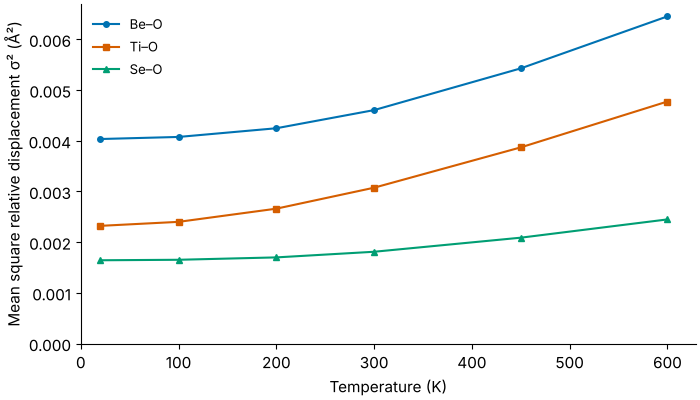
The mean σ² of each kind of near contact in S6. A stiff bond has a small value that rises slowly.

#### Pair distribution

Every pair within 13.5 Å adds a Gaussian of variance σ² at its distance. With ρᵢⱼ(r) the pairs of two elements per Å and per atom, each counted from both of its atoms, ρ the atoms per Å³ and w an element's weight, G(r) = Σ wᵢ·wⱼ·ρᵢⱼ(r)/(⟨w⟩²·r) − 4πr·ρ. Here ρ = 1/13.358. For X-rays w is taken as the atomic number, and for neutrons it is the natural element's scattering length in pymatgen's table. That length is negative for Ti, whose pairs with the other elements give negative peaks. At 300 K, in 1/Å²:

| r (Å) | X-rays | neutrons |
| --- | --- | --- |
| 1.20 | −1.13 | −1.13 |
| 1.30 | −1.22 | −1.22 |
| 1.40 | −1.31 | −1.29 |
| 1.50 | −1.25 | −0.30 |
| 1.60 | 0.55 | 3.88 |
| 1.70 | 7.06 | 6.98 |
| 1.80 | −0.12 | −0.55 |
| 1.90 | −0.79 | −2.34 |
| 2.00 | −1.27 | −2.23 |
| 2.10 | −1.43 | −2.29 |
| 2.20 | −1.99 | −2.10 |
| 2.30 | −2.06 | −1.93 |
| 2.40 | −1.87 | −1.36 |
| 2.50 | −1.31 | 0.03 |
| 2.60 | −0.81 | 1.31 |
| 2.70 | −1.09 | 0.68 |
| 2.80 | −1.23 | 0.35 |
| 2.90 | −0.40 | 0.17 |
| 3.00 | −0.29 | −0.35 |
| 3.10 | −1.40 | −0.67 |
| 3.20 | −1.50 | −0.84 |
| 3.30 | −0.76 | −1.17 |
| 3.40 | 0.20 | −1.19 |
| 3.50 | 0.18 | −0.71 |
| 3.60 | 0.53 | 0.26 |
| 3.70 | 1.12 | 1.11 |
| 3.80 | 1.32 | 1.39 |
| 3.90 | 1.17 | 1.32 |
| 4.00 | 1.39 | 1.32 |
| 4.10 | 1.75 | 1.15 |
| 4.20 | 1.26 | 0.19 |
| 4.30 | 0.73 | −1.00 |
| 4.40 | 0.82 | −1.40 |
| 4.50 | 0.51 | −0.90 |
| 4.60 | 0.04 | −0.30 |
| 4.70 | 0.47 | 0.41 |
| 4.80 | 1.42 | 1.29 |
| 4.90 | 1.57 | 1.61 |
| 5.00 | 0.59 | 1.05 |
| 5.10 | −0.10 | 0.52 |
| 5.20 | −0.17 | 0.34 |
| 5.30 | −0.62 | 0.01 |
| 5.40 | −1.26 | −0.35 |
| 5.50 | −1.40 | −0.53 |
| 5.60 | −0.83 | −0.63 |
| 5.70 | 0.06 | −0.69 |
| 5.80 | −0.26 | −0.85 |
| 5.90 | −1.35 | −1.13 |
| 6.00 | −1.48 | −1.10 |
| 6.10 | −1.30 | −0.79 |
| 6.20 | −1.26 | −0.53 |
| 6.30 | −0.75 | −0.36 |
| 6.40 | −0.20 | −0.08 |
| 6.50 | −0.13 | 0.02 |
| 6.60 | −0.46 | −0.32 |
| 6.70 | −0.50 | −0.43 |
| 6.80 | −0.07 | 0.05 |
| 6.90 | 0.36 | 0.45 |
| 7.00 | 0.37 | 0.25 |
| 7.10 | 0.31 | −0.06 |
| 7.20 | 0.90 | 0.31 |
| 7.30 | 1.92 | 1.25 |
| 7.40 | 2.30 | 2.00 |
| 7.50 | 1.77 | 2.20 |
| 7.60 | 1.34 | 2.04 |
| 7.70 | 0.91 | 1.28 |
| 7.80 | 0.09 | −0.03 |
| 7.90 | −0.53 | −0.88 |
| 8.00 | −0.63 | −0.81 |

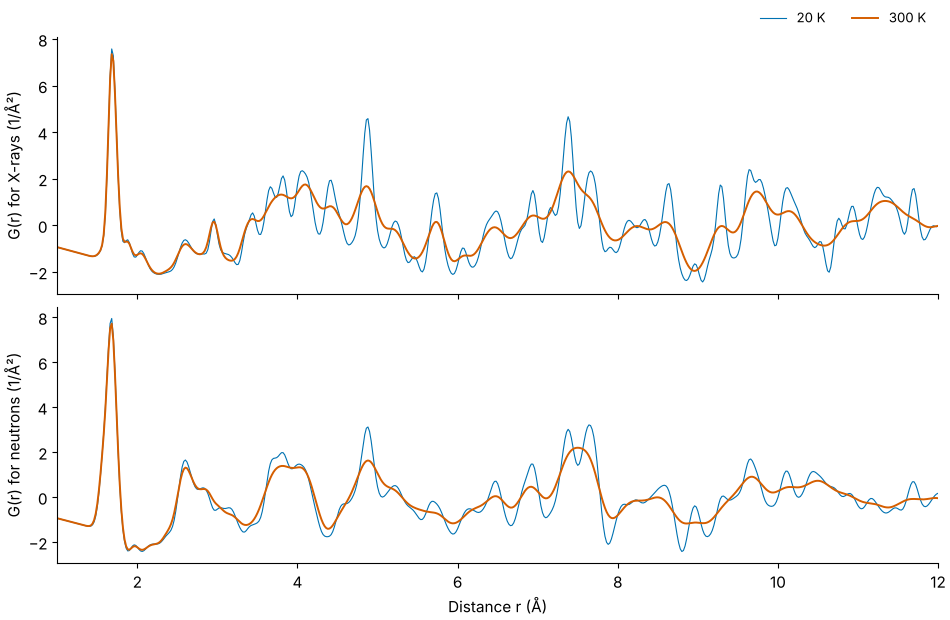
The reduced pair distribution function of S6 at 20 and 300 K, weighted for X-rays and for neutrons. The peaks' widths come from harmonic vibration alone, with no instrument's blur.

#### Kinetic energies and isotopes

An atom's kinetic energy K is half of its share of every mode's energy, and its mean force constant is its mass times its mean square angular frequency. K exceeds the classical 3kT/2 by an amount that, when hot, goes as the force constant over the mass, so among one element's sites the stiffest draws the heavy isotopes most. Modes too soft to count elsewhere are given their classical energy here. For a nominal isotope one unit heavier than the element's mean mass m, whether or not it has one, ln β = (K/kT − 3/2)/(m + 1), to first order in the mass. For the first site below at 300 K that is (67.361/25.852 − 1.5)/(9.01 + 1) = 110.43×10⁻³. Between two phases at equilibrium the difference of their 1000 ln β is the vibrational part of the fractionation, per thousand. In the heaviest elements the nucleus's size matters more.

| Element | Atoms | Nearest neighbour (Å) | K at 20 K (meV) | K at 300 K | K at 600 K | Force constant (N/m) | 1000 ln β at 300 K | At 600 K |
| --- | --- | --- | --- | --- | --- | --- | --- | --- |
| Be | 1 | 1.598 | 60.330 | 67.361 | 93.815 | 245 | 110.43 | 31.41 |
| Be | 1 | 1.588 | 60.301 | 67.327 | 93.758 | 244 | 110.30 | 31.30 |
| O | 1 | 1.723 | 41.129 | 55.531 | 86.978 | 251 | 38.12 | 10.72 |
| O | 1 | 1.633 | 42.899 | 57.009 | 87.947 | 278 | 41.49 | 11.82 |
| O | 1 | 1.667 | 46.649 | 58.500 | 88.571 | 292 | 44.88 | 12.53 |
| O | 1 | 1.686 | 48.799 | 59.933 | 89.433 | 316 | 48.14 | 13.51 |
| O | 1 | 1.612 | 44.393 | 57.740 | 88.299 | 287 | 43.15 | 12.22 |
| O | 1 | 1.588 | 43.374 | 58.012 | 88.658 | 299 | 43.77 | 12.63 |
| O | 1 | 1.624 | 43.218 | 57.528 | 88.467 | 296 | 42.67 | 12.41 |
| O | 1 | 1.602 | 41.133 | 57.096 | 88.224 | 289 | 41.68 | 12.14 |
| O | 1 | 1.598 | 43.680 | 58.338 | 88.942 | 309 | 44.51 | 12.95 |
| O | 1 | 1.699 | 40.869 | 55.899 | 87.322 | 262 | 38.96 | 11.11 |
| Ti | 1 | 1.683 | 34.630 | 51.204 | 84.452 | 547 | 9.84 | 2.73 |
| Se | 1 | 1.653 | 24.334 | 46.610 | 81.897 | 567 | 3.79 | 1.05 |
| Se | 1 | 1.673 | 24.956 | 47.078 | 82.174 | 605 | 4.01 | 1.12 |
| Se | 1 | 1.681 | 24.156 | 46.843 | 82.039 | 586 | 3.90 | 1.08 |

### Limits

As a test, six supercells were drawn from the harmonic phonons' own distribution of displacements, with zero-point motion. This is the rms force that the harmonic constants miss in them, as a share of the whole, at the first of 100, 300 and 600 K where it passes 40%. The test's supercell is smaller than the phonons', and has harmonic constants of its own. A large share need not shift an element's mean frequency much.

| T (K) | All atoms of S6 | Be | O | Ti | Se |
| --- | --- | --- | --- | --- | --- |
| 600 | 40% | 39% | 41% | 29% | 41% |

The motion is harmonic, so the peaks are symmetric. These values have no error bar of their own. With the force constants interpolated between the supercell's own wave vectors, S6 has imaginary modes down to 0.41i THz, which are left out of any sum that meets them. At q = (−1/8, 0, 0) in the conventional cell's reciprocal axes, interpolation gives 0.41i THz, and a supercell that holds that wave vector gives 0.63 THz. So that mode is an artefact of the interpolation. False softness tends to overstate the atoms' thermal motion, and makes other values that hang on the lowest modes less sure. For Se in S6 41% of the rms force isn't harmonic at 600 K, so that element's motion is rough from there. No separate long-range electric term is added to the phonons, so the splitting of longitudinal from transverse optical modes is missing at Γ and rough near it.

## Optical properties of TiBe2Se3O10 in polymorph S6

It is one ordered structure, in space group P1.

#### Set-up

The cell has 16 atoms, and these vectors in Å, which fix the axes x, y and z and all fractional coordinates: a₁ = (4.8677, 0.0150, -0.0145); a₂ = (1.4561, 6.7924, -0.0044); a₃ = (2.3739, 2.6525, 6.4202). The ground state is that of r²SCAN+rVV10 in VASP, at 600 eV on a 5×4×4 mesh, with 94 valence electrons.

(This output is printed above, under “Charges and bonding of TiBe2Se3O10 in polymorph S6”.)

Its density was then held while many empty bands were found on other meshes. ε₂ is the sum of the squared dipoles of all the vertical transitions at each energy, integrated by tetrahedra, and ε₁ follows from it by the Kramers–Kronig relation. This treats electrons and holes as independent, so it has no excitons, no local fields and no transitions that need a phonon. These are the optical run's main settings.

```
ENCUT = 600
NBANDS = 122
ISMEAR = -5
SIGMA = 0.03
METAGGA = R2SCAN
LUSE_VDW = True
BPARAM = 11.95
CPARAM = 0.0093
ICHARG = 11
LOPTICS = True
OMEGAMAX = 120
NEDOS = 12001
CSHIFT = 1e-06
```

#### Convergence

On the 4×4×4 mesh VASP's real part begins with the static tensor:

```
  frequency dependent      REAL DIELECTRIC FUNCTION (independent particle, no local field effects) density-density
     E(ev)        X           Y           Z          XY          YZ          ZX
    0.000000    3.554718    3.614364    3.808847   -0.007738   -0.017307   -0.104610
```

On the 6×5×5 mesh VASP's real part begins with the static tensor:

```
  frequency dependent      REAL DIELECTRIC FUNCTION (independent particle, no local field effects) density-density
     E(ev)        X           Y           Z          XY          YZ          ZX
    0.000000    3.562247    3.622790    3.816510   -0.006862   -0.017489   -0.103747
```

| Mesh | Distinct points | Bands | Complete to (eV) | Least direct gap (eV) | ε₁(0) along x | Along y | Along z | Mean |
| --- | --- | --- | --- | --- | --- | --- | --- | --- |
| 4×4×4 | 36 | 124 | 28.29 | 4.039 | 3.555 | 3.614 | 3.809 | 3.659 |
| 6×5×5 | 76 | 128 | 28.87 | 4.055 | 3.562 | 3.623 | 3.817 | 3.667 |

A run is complete up to its top band's lowest level, measured from the valence top. VASP rounds the number of bands up to suit its processors, so two meshes can have unlike numbers. The finer mesh is the one used from here on. As a check, the static limit was also summed directly from the dipoles at the mesh's points, as ε = 1 + (8π e²/V) Σ w r²/ΔE, where r² is the squared dipole as a mean over x, y and z, with e² = 14.400 eV Å, V = 212.37 Å³ and w each point's weight with its spins. That gives 3.666, against 3.667 from VASP. Up to 26 eV, where both runs are complete, this sum is 3.601 on the coarser mesh and 3.601 on the finer. The table shows how this sum and the oscillator strengths build up with the transitions' energy.

| Up to (eV) | ε₁(0) so far | Electrons' worth of strength |
| --- | --- | --- |
| 5 | 1.224 | 0.73 |
| 6 | 1.558 | 2.30 |
| 7 | 1.965 | 4.95 |
| 8 | 2.246 | 7.37 |
| 9 | 2.455 | 9.69 |
| 10 | 2.620 | 11.98 |
| 11 | 2.759 | 14.34 |
| 12 | 2.886 | 16.92 |
| 14 | 3.100 | 22.48 |
| 16 | 3.254 | 27.78 |
| 18 | 3.379 | 33.30 |
| 20 | 3.467 | 38.18 |
| 22 | 3.528 | 42.31 |
| 24 | 3.571 | 45.82 |
| 26 | 3.601 | 48.63 |
| 28 | 3.622 | 51.00 |
| 30 | 3.637 | 52.93 |
| all | 3.666 | 59.04 |

A complete set of bands would give about the cell's 94 electrons, so 35 are missing, all in transitions above 28.87 eV. One electron's strength at the energy ΔE adds (4π e² ħ²/mV)/ΔE² = 6.49 eV²/ΔE² to the static permittivity. So the permittivity here is too low, by at most 35 × 6.49/28.87² = 0.27, and by less as far as those transitions lie higher.

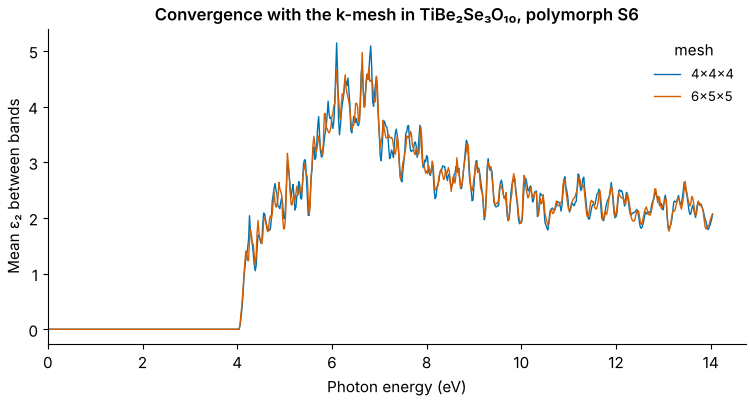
The mean ε₂ of transitions between bands on each k-mesh, as calculated, with no shift and no further smoothing.

#### The gap

The band edges were sought on the finer mesh and in a further run at the held density, at Γ and at the band edges' own points. These are VASP's levels in eV round the gap, where the edges and the least direct gap lie.

```
 k-point     2 :      -0.5000    0.0000    0.0000
  band No.  band energies     occupation
     46       1.0080      2.00000
     47       1.3167      2.00000
     48       5.4566      0.00000
     49       5.7623      0.00000
 k-point     3 :       0.2000    0.5000    0.0000
  band No.  band energies     occupation
     46       0.9048      2.00000
     47       1.1414      2.00000
     48       5.2695      0.00000
     49       5.7811      0.00000
 k-point     1 :       0.5000    0.4000    0.4000
  band No.  band energies     occupation
     46       1.0670      2.00000
     47       1.2717      2.00000
     48       5.3264      0.00000
     49       5.8193      0.00000
```

So r²SCAN+rVV10 has the valence top at (-0.5, 0, 0) and the conduction bottom at (0.2, 0.5, 0), and its gap is 5.2695 − 1.3167 = 3.953 eV. The least direct gap is 4.055 eV, at (0.5, 0.4, 0.4).

A semilocal functional tends to make gaps too narrow, so the levels were calculated again in the hybrid HSE06. A gap needs fewer k-points than a spectrum does. It was run at 500 eV on a 3×2×2 mesh, with the band edges' own points added at no weight where the mesh lacks them. r²SCAN was run first with the same settings and no rVV10, to give the starting orbitals and a gap to compare with.

```
 k-point     9 :      -0.5000    0.0000    0.0000
  band No.  band energies     occupation
     46       1.0188      2.00000
     47       1.3250      2.00000
     48       5.4668      0.00000
     49       5.7751      0.00000
 k-point    10 :       0.2000    0.5000    0.0000
  band No.  band energies     occupation
     46       0.9159      2.00000
     47       1.1501      2.00000
     48       5.2826      0.00000
     49       5.7975      0.00000
 k-point     8 :       0.3333    0.5000    0.5000
  band No.  band energies     occupation
     46       1.0303      2.00000
     47       1.2282      2.00000
     48       5.3297      0.00000
     49       5.8558      0.00000
```

Its gap is 5.2826 − 1.3250 = 3.958 eV, and its least direct gap among these few points 4.101 eV. The hybrid then took these settings and cycles.

```
ENCUT = 500
NBANDS = 64
GGA = PE
LHFCALC = True
HFSCREEN = 0.20787
PRECFOCK = Fast
```

```
       N       E                     dE             d eps       ncg     rms          rms(c)
DAV:   1    -0.130218108170E+03   -0.13022E+03   -0.14723E+00  1840   0.149E+01    0.112E+00
DAV:   2    -0.130208778862E+03    0.93293E-02   -0.13112E-01  2240   0.322E+00    0.719E-01
DAV:   3    -0.130201931974E+03    0.68469E-02   -0.24679E-02  2368   0.214E+00    0.544E-01
DAV:   4    -0.130200532668E+03    0.13993E-02   -0.46093E-03  2424   0.749E-01    0.403E-01
DAV:   5    -0.130199208790E+03    0.13239E-02   -0.24794E-03  2072   0.408E-01    0.257E-01
DAV:   6    -0.130198922922E+03    0.28587E-03   -0.42928E-04  1048   0.230E-01    0.182E-01
DAV:   7    -0.130198741545E+03    0.18138E-03   -0.30453E-04   880   0.243E-01    0.136E-01
DAV:   8    -0.130198669136E+03    0.72409E-04   -0.29613E-04  1040   0.167E-01
   1 F= -.13019867E+03 E0= -.13019867E+03  d E =-.361096E-33
```

These are its levels at every point that was run.

```
 k-point     1 :       0.0000    0.0000    0.0000
  band No.  band energies     occupation
     46       0.3602      2.00000
     47       0.4242      2.00000
     48       6.0361      0.00000
     49       6.2997      0.00000
 k-point     2 :       0.3333    0.0000    0.0000
  band No.  band energies     occupation
     46       0.3861      2.00000
     47       0.6335      2.00000
     48       6.0559      0.00000
     49       6.2559      0.00000
 k-point     3 :       0.0000    0.5000    0.0000
  band No.  band energies     occupation
     46       0.2133      2.00000
     47       0.4857      2.00000
     48       5.8497      0.00000
     49       6.3152      0.00000
 k-point     4 :       0.3333    0.5000    0.0000
  band No.  band energies     occupation
     46       0.3342      2.00000
     47       0.5374      2.00000
     48       5.8627      0.00000
     49       6.2561      0.00000
 k-point     5 :       0.0000    0.0000    0.5000
  band No.  band energies     occupation
     46       0.2305      2.00000
     47       0.3982      2.00000
     48       6.0534      0.00000
     49       6.0801      0.00000
 k-point     6 :       0.3333    0.0000    0.5000
  band No.  band energies     occupation
     46       0.4050      2.00000
     47       0.5075      2.00000
     48       6.0568      0.00000
     49       6.1107      0.00000
 k-point     7 :       0.0000    0.5000    0.5000
  band No.  band energies     occupation
     46       0.2946      2.00000
     47       0.3561      2.00000
     48       5.9447      0.00000
     49       6.3818      0.00000
 k-point     8 :       0.3333    0.5000    0.5000
  band No.  band energies     occupation
     46       0.3910      2.00000
     47       0.5870      2.00000
     48       5.9120      0.00000
     49       6.3785      0.00000
 k-point     9 :      -0.5000    0.0000    0.0000
  band No.  band energies     occupation
     46       0.3633      2.00000
     47       0.7133      2.00000
     48       6.0581      0.00000
     49       6.2581      0.00000
 k-point    10 :       0.2000    0.5000    0.0000
  band No.  band energies     occupation
     46       0.2465      2.00000
     47       0.5042      2.00000
     48       5.8498      0.00000
     49       6.2900      0.00000
```

The valence top lies at (-0.5, 0, 0) and the conduction bottom at (0, 0.5, 0), so the gap is 5.8497 − 0.7133 = 5.136 eV. Among these points the least direct gap is 5.325 eV, at (0.333, 0.5, 0.5). At the same settings the hybrid thus changes the gap by +1.179 eV. Those settings, with no rVV10, a lower cutoff and fewer points, take the gap from r²SCAN+rVV10's 3.953 to 3.958 eV, which no error bar here covers. Against the gap of the spectrum's own bands, HSE06's lies 5.1364 − 3.9528 = 1.1836 eV higher. Moving all their empty levels up by that puts their least direct gap at 4.055 + 1.184 = 5.24 eV.

For an error bar both were run again on a 2×2×2 mesh. First r²SCAN, then HSE06:

```
 k-point     2 :       0.5000    0.0000    0.0000
  band No.  band energies     occupation
     46       1.0227      2.00000
     47       1.3281      2.00000
     48       5.4684      0.00000
     49       5.7756      0.00000
 k-point     9 :       0.2000    0.5000    0.0000
  band No.  band energies     occupation
     46       0.9195      2.00000
     47       1.1523      2.00000
     48       5.2841      0.00000
     49       5.7983      0.00000
```

```
 k-point     2 :       0.5000    0.0000    0.0000
  band No.  band energies     occupation
     46       0.3609      2.00000
     47       0.7097      2.00000
     48       6.0601      0.00000
     49       6.2595      0.00000
 k-point     9 :       0.2000    0.5000    0.0000
  band No.  band energies     occupation
     46       0.2537      2.00000
     47       0.5096      2.00000
     48       5.8502      0.00000
     49       6.2903      0.00000
```

Here the gaps are 5.2841 − 1.3281 = 3.956 eV and 5.8502 − 0.7097 = 5.141 eV, so the hybrid's change is +1.185 eV. HSE06's gaps on the two meshes differ by |5.1364 − 5.1405| = 0.0041 eV.

Heavy atoms' orbitals make up part of the band edges, so r²SCAN was also run with spinors and spin–orbit coupling, self-consistently on a 3×2×2 mesh with the band edges' own points added. Without the coupling it gave edges that are already printed above. These are the edges with it, where each level holds one electron.

```
 k-point    13 :      -0.5000    0.0000    0.0000
  band No.  band energies     occupation
     91       1.0184      1.00000
     92       1.0184      1.00000
     93       1.3243      1.00000
     94       1.3243      1.00000
     95       5.4641      0.00000
     96       5.4641      0.00000
     97       5.7692      0.00000
     98       5.7692      0.00000
 k-point    14 :       0.2000    0.5000    0.0000
  band No.  band energies     occupation
     91       0.9129      1.00000
     92       0.9180      1.00000
     93       1.1478      1.00000
     94       1.1511      1.00000
     95       5.2785      0.00000
     96       5.2821      0.00000
     97       5.7795      0.00000
     98       5.8075      0.00000
```

The gap goes from 5.2826 − 1.3250 = 3.958 eV to 5.2785 − 1.3243 = 3.954 eV, a change of -0.003 eV. Added to HSE06's gap, that gives 5.13 eV. The spectrum below leaves the coupling out.

#### Which transitions are allowed

A transition's oscillator strength along an axis is f = ΔE |r|² / (ħ²/2m), with r the dipole between its two states, read from VASP's file WAVEDER. It is added up over degenerate levels, for one spin. ħ²/2m is 3.810 eV Å². Here and below, physical constants are CODATA's. V1 is the highest filled band and C1 the lowest empty one. Here a transition counts as allowed if f reaches 0.05 along some axis, as forbidden if it stays under 0.001, and as weak in between. These are the lowest at the points of the further run, among those from at most the 11 highest filled bands to at most the 7 lowest empty ones, with r²SCAN+rVV10's own energies.

At (0.5, 0.4, 0.4):

| ΔE (eV) | From | To | r² along x, y, z (Å²) | f along x | f along y | f along z | Kind |
| --- | --- | --- | --- | --- | --- | --- | --- |
| 4.055 | V1 (O p 78% and Se p 12%) | C1 (Ti d 81% and O p 10%) | 0.0526, 0.0622, 0.0413 | 0.0560 | 0.0662 | 0.0440 | allowed |
| 4.259 | V2 (O p 74% and Se p 14%) | C1 (Ti d 81% and O p 10%) | 0.0166, 0.1077, 0.0013 | 0.0186 | 0.1204 | 0.0014 | allowed |
| 4.358 | V3 (O p 93%) | C1 (Ti d 81% and O p 10%) | 0.0012, 0.0457, 0.0108 | 0.0014 | 0.0522 | 0.0123 | allowed |
| 4.548 | V1 (O p 78% and Se p 12%) | C2 (Ti d 66%, O p 15% and Se p 11%) | 0.0143, 0.0262, 0.0084 | 0.0171 | 0.0313 | 0.0101 | weak |
| 4.752 | V2 (O p 74% and Se p 14%) | C2 (Ti d 66%, O p 15% and Se p 11%) | 0.0070, 0.0034, 0.1197 | 0.0087 | 0.0042 | 0.1494 | allowed |
| 4.791 | V1 (O p 78% and Se p 12%) | C3 (Ti d 51%, O p 21% and Se p 18%) | 0.0158, 0.0272, 0.0233 | 0.0199 | 0.0342 | 0.0293 | weak |
| 4.791 | V4 (O p 88%) | C1 (Ti d 81% and O p 10%) | 0.0222, 0.0112, 0.0066 | 0.0280 | 0.0141 | 0.0083 | weak |
| 4.826 | V5 (O p 89%) | C1 (Ti d 81% and O p 10%) | 0.0073, 0.0074, 0.0027 | 0.0092 | 0.0094 | 0.0035 | weak |
| 4.851 | V3 (O p 93%) | C2 (Ti d 66%, O p 15% and Se p 11%) | 0.0075, 0.0347, 0.0089 | 0.0095 | 0.0441 | 0.0114 | weak |
| 4.896 | V1 (O p 78% and Se p 12%) | C4 (Ti d 58%, O p 18% and Se p 14%) | 0.0582, 0.0029, 0.0411 | 0.0747 | 0.0037 | 0.0529 | allowed |
| 4.996 | V2 (O p 74% and Se p 14%) | C3 (Ti d 51%, O p 21% and Se p 18%) | 0.0192, 0.0104, 0.0169 | 0.0251 | 0.0137 | 0.0221 | weak |
| 5.000 | V6 (O p 92%) | C1 (Ti d 81% and O p 10%) | 0.0779, 0.0115, 0.0225 | 0.1022 | 0.0151 | 0.0295 | allowed |

At (-0.5, 0, 0):

| ΔE (eV) | From | To | r² along x, y, z (Å²) | f along x | f along y | f along z | Kind |
| --- | --- | --- | --- | --- | --- | --- | --- |
| 4.140 | V1 (O p 77% and Se p 12%) | C1 (Ti d 81% and O p 13%) | 0.1230, 0.0001, 0.0882 | 0.1336 | 0.0001 | 0.0958 | allowed |
| 4.446 | V1 (O p 77% and Se p 12%) | C2 (Ti d 47%, Se p 25% and O p 17%) | 0.0585, 0.2626, 0.0033 | 0.0682 | 0.3065 | 0.0039 | allowed |
| 4.449 | V2 (O p 80%) | C1 (Ti d 81% and O p 13%) | 0.0138, 0.0003, 0.0164 | 0.0161 | 0.0003 | 0.0191 | weak |
| 4.611 | V3 (O p 91%) | C1 (Ti d 81% and O p 13%) | 0.0046, 0.0146, 0.0080 | 0.0056 | 0.0176 | 0.0097 | weak |
| 4.654 | V1 (O p 77% and Se p 12%) | C3 (Ti d 66% and O p 15%) | 0.0000, 0.0423, 0.0345 | 0.0000 | 0.0517 | 0.0422 | allowed |
| 4.699 | V4 (O p 94%) | C1 (Ti d 81% and O p 13%) | 0.0000, 0.0111, 0.0141 | 0.0000 | 0.0137 | 0.0174 | weak |
| 4.732 | V1 (O p 77% and Se p 12%) | C4 (Ti d 66%, O p 15% and Se p 10%) | 0.0044, 0.0086, 0.0120 | 0.0055 | 0.0107 | 0.0150 | weak |
| 4.754 | V2 (O p 80%) | C2 (Ti d 47%, Se p 25% and O p 17%) | 0.0000, 0.0027, 0.0294 | 0.0000 | 0.0034 | 0.0367 | weak |
| 4.894 | V5 (O p 87%) | C1 (Ti d 81% and O p 13%) | 0.0011, 0.0289, 0.0246 | 0.0014 | 0.0371 | 0.0316 | weak |
| 4.917 | V3 (O p 91%) | C2 (Ti d 47%, Se p 25% and O p 17%) | 0.0057, 0.0209, 0.0357 | 0.0073 | 0.0270 | 0.0461 | weak |
| 4.963 | V2 (O p 80%) | C3 (Ti d 66% and O p 15%) | 0.0148, 0.0426, 0.0431 | 0.0193 | 0.0555 | 0.0561 | allowed |
| 5.005 | V4 (O p 94%) | C2 (Ti d 47%, Se p 25% and O p 17%) | 0.0011, 0.0888, 0.0008 | 0.0015 | 0.1167 | 0.0011 | allowed |

At (0.2, 0.5, 0):

| ΔE (eV) | From | To | r² along x, y, z (Å²) | f along x | f along y | f along z | Kind |
| --- | --- | --- | --- | --- | --- | --- | --- |
| 4.128 | V1 (O p 79% and Se p 11%) | C1 (Ti d 79% and O p 10%) | 0.0054, 0.1888, 0.0254 | 0.0059 | 0.2045 | 0.0276 | allowed |
| 4.365 | V2 (O p 82%) | C1 (Ti d 79% and O p 10%) | 0.0073, 0.0382, 0.0493 | 0.0084 | 0.0438 | 0.0565 | allowed |
| 4.417 | V3 (O p 88%) | C1 (Ti d 79% and O p 10%) | 0.0227, 0.0687, 0.0146 | 0.0263 | 0.0796 | 0.0169 | allowed |
| 4.603 | V4 (O p 92%) | C1 (Ti d 79% and O p 10%) | 0.0106, 0.0143, 0.0144 | 0.0128 | 0.0173 | 0.0174 | weak |
| 4.640 | V1 (O p 79% and Se p 11%) | C2 (Ti d 52%, Se p 20% and O p 17%) | 0.0327, 0.0310, 0.0016 | 0.0398 | 0.0377 | 0.0020 | weak |
| 4.712 | V5 (O p 91%) | C1 (Ti d 79% and O p 10%) | 0.0023, 0.0023, 0.0104 | 0.0028 | 0.0028 | 0.0129 | weak |
| 4.830 | V1 (O p 79% and Se p 11%) | C3 (Ti d 76% and O p 15%) | 0.0052, 0.0163, 0.0895 | 0.0066 | 0.0207 | 0.1135 | allowed |
| 4.876 | V2 (O p 82%) | C2 (Ti d 52%, Se p 20% and O p 17%) | 0.0014, 0.0791, 0.0435 | 0.0018 | 0.1012 | 0.0557 | allowed |
| 4.929 | V3 (O p 88%) | C2 (Ti d 52%, Se p 20% and O p 17%) | 0.0207, 0.0101, 0.0154 | 0.0268 | 0.0131 | 0.0199 | weak |
| 4.935 | V6 (O p 89%) | C1 (Ti d 79% and O p 10%) | 0.0021, 0.0017, 0.0048 | 0.0027 | 0.0022 | 0.0063 | weak |
| 4.997 | V7 (O p 90%) | C1 (Ti d 79% and O p 10%) | 0.0099, 0.0117, 0.0081 | 0.0130 | 0.0153 | 0.0106 | weak |
| 5.067 | V2 (O p 82%) | C3 (Ti d 76% and O p 15%) | 0.0029, 0.0052, 0.0476 | 0.0038 | 0.0069 | 0.0632 | allowed |

At Γ:

| ΔE (eV) | From | To | r² along x, y, z (Å²) | f along x | f along y | f along z | Kind |
| --- | --- | --- | --- | --- | --- | --- | --- |
| 4.401 | V1 (O p 78% and Se p 11%) | C1 (Ti d 77% and O p 12%) | 0.0688, 0.0655, 0.1061 | 0.0795 | 0.0757 | 0.1226 | allowed |
| 4.443 | V2 (O p 79% and Se p 11%) | C1 (Ti d 77% and O p 12%) | 0.0059, 0.0073, 0.0038 | 0.0069 | 0.0085 | 0.0044 | weak |
| 4.700 | V3 (O p 96%) | C1 (Ti d 77% and O p 12%) | 0.0025, 0.0005, 0.0220 | 0.0031 | 0.0006 | 0.0271 | weak |
| 4.736 | V1 (O p 78% and Se p 11%) | C2 (Ti d 44%, Se p 26% and O p 19%) | 0.0619, 0.2843, 0.0073 | 0.0769 | 0.3534 | 0.0091 | allowed |
| 4.779 | V2 (O p 79% and Se p 11%) | C2 (Ti d 44%, Se p 26% and O p 19%) | 0.0774, 0.0101, 0.0175 | 0.0971 | 0.0126 | 0.0219 | allowed |
| 4.797 | V4 (O p 95%) | C1 (Ti d 77% and O p 12%) | 0.0014, 0.0158, 0.0460 | 0.0017 | 0.0199 | 0.0580 | allowed |
| 4.981 | V5 (O p 89%) | C1 (Ti d 77% and O p 12%) | 0.0125, 0.0254, 0.0229 | 0.0164 | 0.0333 | 0.0300 | weak |
| 4.986 | V1 (O p 78% and Se p 11%) | C3 (Ti d 69%, O p 14% and Se p 11%) | 0.0185, 0.0502, 0.0547 | 0.0242 | 0.0658 | 0.0716 | allowed |
| 5.028 | V2 (O p 79% and Se p 11%) | C3 (Ti d 69%, O p 14% and Se p 11%) | 0.0435, 0.0729, 0.0317 | 0.0573 | 0.0963 | 0.0418 | allowed |
| 5.036 | V3 (O p 96%) | C2 (Ti d 44%, Se p 26% and O p 19%) | 0.0026, 0.0197, 0.0085 | 0.0035 | 0.0260 | 0.0113 | weak |
| 5.078 | V6 (O p 91%) | C1 (Ti d 77% and O p 12%) | 0.0650, 0.0020, 0.0207 | 0.0866 | 0.0026 | 0.0276 | allowed |
| 5.079 | V1 (O p 78% and Se p 11%) | C4 (Ti d 71% and O p 15%) | 0.0009, 0.0260, 0.0092 | 0.0012 | 0.0347 | 0.0122 | weak |

The lowest transition, at (0.5, 0.4, 0.4), goes from O p 78% and Se p 12% to Ti d 81% and O p 10%. It is allowed, with f = 0.066 along y.

#### The spectrum

These are rows of VASP's imaginary part, every 0.1 eV and then every 0.5, on the 6×5×5 mesh, from just under the gap, before any shift.

```
  frequency dependent IMAGINARY DIELECTRIC FUNCTION (independent particle, no local field effects) density-density
     E(ev)      X         Y         Z        XY        YZ        ZX
    3.800000    0.000000    0.000000    0.000000    0.000000    0.000000    0.000000
    3.900000    0.000000    0.000000    0.000000    0.000000    0.000000    0.000000
    4.000000    0.000000    0.000000    0.000000    0.000000    0.000000    0.000000
    4.100000    0.336041    0.697345    0.280981   -0.013988   -0.273732    0.237243
    4.200000    1.352749    1.548132    1.291111    0.038930   -0.664838    1.106101
    4.300000    1.537750    1.726822    1.839896   -0.081841   -0.689161    1.506006
    4.400000    0.804492    2.008708    1.001961    0.376961   -0.067928    0.685291
    4.500000    0.960422    3.080402    0.749773    0.920949    0.499225    0.540963
    4.600000    1.122564    3.373196    1.273224    0.651051    0.388492    0.727593
    4.700000    1.028220    2.809774    2.318141    0.116912   -0.235811    0.547480
    4.800000    1.217826    2.616487    2.932740    0.146734   -0.200414    0.209171
    4.900000    1.559249    2.837581    3.186664   -0.290087   -0.068343    0.123445
    5.000000    1.691241    1.850889    1.942364   -0.118411    0.372418    0.653075
    5.100000    2.144685    2.406203    3.862814   -0.128245    0.283999    0.486149
    5.200000    2.442530    1.672568    3.192891   -0.204000    0.038743    0.931413
    5.300000    2.360948    2.344000    2.536867   -0.341176    0.052860    0.545560
    5.400000    2.992476    2.308838    3.197340   -0.435323    0.200397    0.414981
    5.500000    2.162520    2.027591    2.576244   -0.096455    0.209540    0.114470
    5.600000    3.392950    2.371465    4.282027   -0.419898    0.472572   -1.094920
    5.700000    3.117639    2.730310    4.159638   -0.079383    0.217949   -0.862329
    5.800000    2.652646    2.830140    3.770914   -0.141272    0.172185   -0.556389
    5.900000    3.227924    2.971972    4.656806    0.045642   -0.358282   -0.773942
    6.000000    3.579856    3.403662    4.462123   -0.015597   -0.197948   -0.605482
    6.100000    4.361905    3.829716    5.847940   -0.546960   -0.817231   -0.898415
    6.200000    3.697115    3.317524    4.781817    0.110462   -0.360637   -1.315703
    6.300000    3.775349    4.439101    4.701144    0.079361   -0.288719   -1.033365
    6.400000    3.627137    3.521954    4.228408    0.068999   -0.325524   -0.748482
    6.500000    3.771879    3.884942    4.608893    0.312439   -0.675225   -0.940523
    6.600000    3.893533    3.839290    4.268688   -0.218005   -0.178109   -0.941844
    6.700000    4.105514    3.708261    4.040648    0.191170    0.324372   -0.792289
    6.800000    4.648841    4.268202    4.394825   -0.042843    0.360929   -1.125245
    6.900000    4.294857    3.905705    4.051705   -0.034297    0.662008   -0.791992
    7.000000    4.026551    3.424909    3.191908   -0.300512    0.284512   -0.569190
    7.100000    4.021766    3.407728    3.395241   -0.108214   -0.040695   -0.722614
    7.200000    3.858534    2.899159    3.751086   -0.044099   -0.257056   -0.872380
    7.300000    4.012084    2.775228    3.043872   -0.230721   -0.060192   -0.681043
    7.400000    4.028553    2.809504    3.368809   -0.512169   -0.027494   -1.023554
    7.500000    3.209531    2.698607    3.147662   -0.205028   -0.192236   -0.629759
    7.600000    3.492056    3.377343    3.404340   -0.099546    0.271599   -0.577585
    7.700000    3.269829    3.314517    3.227363    0.164200    0.174151   -0.280968
    7.800000    2.717476    3.336451    3.411406    0.174127    0.681310    0.001031
    7.900000    2.891709    3.369368    3.934861   -0.080551    0.482060   -0.461786
    8.000000    2.293021    2.763736    3.668828   -0.067557    0.196213   -0.355133
    8.100000    2.381462    2.632627    3.463148   -0.156330   -0.331309   -0.231295
    8.200000    2.440165    2.430775    2.698612   -0.192480   -0.238082   -0.286940
    8.300000    2.856175    2.659561    3.128814   -0.155355   -0.015426   -0.673299
    8.400000    3.100608    2.773168    2.921530   -0.261080   -0.011164   -0.845721
    8.500000    2.647768    2.460974    2.776502   -0.057918   -0.149126   -0.480216
    8.600000    2.651208    2.535619    2.649429   -0.102256   -0.332211   -0.347027
    8.700000    2.435990    2.867914    3.055412    0.032926   -0.527666   -0.546146
    8.800000    2.946144    2.733732    3.268961    0.068770   -0.092168   -0.419977
    8.900000    2.818846    2.463437    3.393808    0.025068    0.453331   -0.671094
    9.000000    2.853208    2.619619    2.678125   -0.244888   -0.037082   -0.266916
    9.100000    2.918216    2.326564    3.375924   -0.130223   -0.222343   -0.221404
    9.200000    2.487065    2.018833    2.304423   -0.094974   -0.109940   -0.322919
    9.300000    3.436809    2.516035    3.253535   -0.381289   -0.389310    0.144634
    9.400000    2.663276    2.251626    2.834552   -0.222336   -0.044692   -0.423171
    9.500000    2.267620    2.148921    2.352761   -0.384514   -0.018032   -0.447715
    9.600000    2.598770    2.281617    2.691429    0.300951    0.216829   -0.201975
    9.700000    2.084505    1.925659    2.361245    0.433556    0.109519   -0.262655
    9.800000    2.412106    2.180749    2.702261    0.298287   -0.129779    0.166658
    9.900000    2.174326    2.251426    2.535830    0.005434   -0.104923   -0.149135
   10.000000    1.786892    1.941702    2.122843   -0.173182   -0.329349    0.011825
   10.100000    1.820235    2.898140    2.776002   -0.071088   -0.398199    0.282395
   10.200000    1.890369    2.905339    2.857264   -0.154188   -0.402124    0.230167
   10.300000    2.100219    2.665475    2.663835   -0.149975   -0.589743    0.522932
   10.400000    2.392062    2.074645    2.723010   -0.054072   -0.504906    0.434135
   10.500000    2.251270    1.729139    2.202474    0.298646   -0.091057    0.214890
   10.600000    1.846812    1.779050    2.384060    0.424189   -0.180956    0.096919
   10.700000    2.066411    1.709457    2.597292    0.303436   -0.131513    0.279584
   10.800000    2.222312    1.806839    2.642045    0.170271   -0.085743    0.457876
   10.900000    2.449546    2.423024    3.241586    0.126626    0.163951    0.291804
   11.000000    2.499720    1.890528    2.006494   -0.072220    0.065849   -0.022118
   11.100000    2.335651    2.168420    2.565551    0.046361    0.076830    0.181181
   11.200000    2.887852    2.553852    2.479528    0.025670    0.022805    0.251800
   11.300000    2.728724    2.356094    2.679442   -0.077829    0.289702    0.161404
   11.400000    2.060959    1.960489    1.996983   -0.177797    0.259899    0.008111
   11.500000    2.269449    2.297192    2.286142    0.054935    0.405595    0.036364
   11.600000    1.968973    2.460000    2.176936    0.179468    0.339692   -0.024464
   11.700000    2.074154    2.529787    1.898334   -0.017693    0.363610   -0.001937
   11.800000    1.967640    2.575483    1.635711    0.075668    0.355259   -0.027148
   11.900000    2.430311    3.130388    2.125017    0.226633    0.308973    0.055900
   12.000000    2.020535    2.466218    1.821371    0.136003    0.173007   -0.131327
   12.100000    2.306780    2.718316    2.089714   -0.082657    0.441891   -0.258085
   12.200000    2.232499    2.354151    2.069054   -0.012022    0.254883   -0.276609
   12.300000    2.242945    2.152681    2.096765    0.016815    0.211388   -0.373008
   12.400000    2.125907    1.894257    1.849451   -0.166044    0.088673   -0.368747
   12.500000    1.938712    2.210970    1.888266    0.193355   -0.271351   -0.375102
   12.600000    2.060780    2.338913    1.922326    0.027620   -0.137006   -0.198270
   12.700000    2.247367    2.081281    1.822983   -0.198305    0.051360   -0.339870
   12.800000    2.386475    2.069075    2.720789   -0.120934    0.070391   -0.220213
   12.900000    2.281741    2.391685    2.558856    0.208827   -0.027689    0.219018
   13.000000    2.087792    2.748768    1.859680   -0.142741   -0.223457    0.139828
   13.100000    1.511416    2.063764    1.788292   -0.106225   -0.074095    0.234890
   13.200000    1.714690    2.327749    2.335250    0.011740    0.045136    0.043749
   13.300000    1.803466    2.795644    2.408485   -0.226547   -0.170496    0.009758
   13.400000    1.834716    2.392754    2.489555   -0.083726   -0.041829   -0.026617
   13.500000    2.115753    2.296096    2.970542   -0.065327   -0.115813   -0.505858
   13.600000    2.028363    2.401517    2.787188   -0.092186    0.080517   -0.446203
   13.700000    1.960664    1.961416    2.256170    0.157044   -0.105396   -0.333529
   13.800000    2.066290    2.154380    2.415281    0.087264   -0.048326   -0.160067
   13.900000    1.563330    1.806406    2.025753   -0.068505    0.058701   -0.231940
   14.000000    1.704638    2.204462    2.075906    0.056891   -0.269307   -0.303028
   14.500000    1.771357    1.913590    1.737146    0.018862   -0.037567   -0.241969
   15.000000    1.804140    1.724866    1.693859    0.168410    0.058816   -0.035067
   15.500000    1.833452    1.753016    1.713286    0.066458    0.154360    0.013115
   16.000000    1.738822    1.746782    1.587569   -0.093512   -0.002804    0.028967
   16.500000    1.730529    1.915097    1.668604    0.052321   -0.067591    0.027434
   17.000000    1.768072    1.784371    1.530804    0.041285    0.079662    0.089444
   17.500000    1.789985    1.759146    1.608355    0.118609    0.015735    0.012511
   18.000000    1.398814    1.332149    1.481538    0.014793    0.049835    0.058141
   18.500000    1.318773    1.220243    1.266476   -0.041529   -0.052616    0.112798
   19.000000    1.297263    1.235985    1.296280    0.015660   -0.006103    0.121423
   19.500000    1.348646    1.206108    1.238763    0.056674    0.011947    0.097689
   20.000000    1.186176    1.113558    1.049575    0.016314    0.017095    0.062493
   20.500000    1.065911    1.042212    0.998531   -0.013138    0.067556    0.027582
   21.000000    0.989644    0.989976    0.954219   -0.027082    0.040081    0.053372
   21.500000    1.067073    1.046123    1.001349   -0.035602    0.010843    0.084807
   22.000000    0.978030    0.879726    1.019820   -0.083103   -0.014541    0.125078
   22.500000    0.792710    0.947571    0.895452   -0.042434    0.041971    0.008059
   23.000000    0.726950    0.752821    0.745462   -0.016227   -0.006237   -0.001462
   23.500000    0.670127    0.737758    0.693447   -0.028861   -0.019705    0.018256
```

Every transition under 30 eV was moved up by the 1.184 eV that brings the gap to HSE06's, with its dipole kept, and ε₁ was found again. That takes the mean static permittivity from 3.67 to 3.34, with principal values from 3.22 to 3.50.

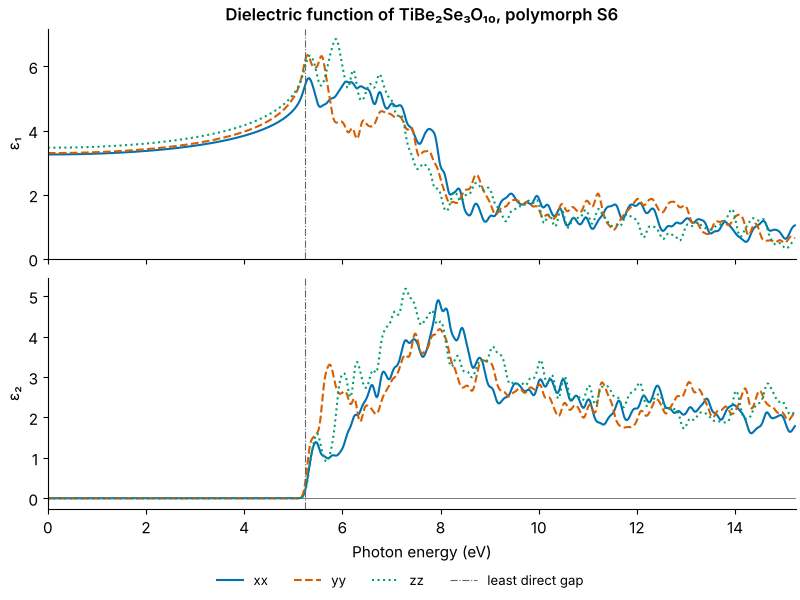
The real (top) and imaginary (bottom) diagonal parts of the dielectric tensor from independent transitions in r²SCAN+rVV10, moved up by 1.18 eV to HSE06's gap, smoothed by 0.05 eV.

The table gives the tensor that results, in the axes above, each value as a mean over 0.02 eV. The complex index is n + ik = √ε, the absorption coefficient is α = 4πk/λ, and the reflectance face on is |(√ε − 1)/(√ε + 1)|². In the table n, k and α are those of the mean of the tensor's diagonal, and R is the mean over its three principal polarisations.

| Energy (eV) | ε₁ xx | ε₁ yy | ε₁ zz | ε₁ xy | ε₁ xz | ε₁ yz | ε₂ xx | ε₂ yy | ε₂ zz | ε₂ xy | ε₂ xz | ε₂ yz | n | k | α (1/µm) | R (%) |
| --- | --- | --- | --- | --- | --- | --- | --- | --- | --- | --- | --- | --- | --- | --- | --- | --- |
| 0.0 | 3.26 | 3.30 | 3.47 | -0.01 | -0.09 | -0.01 | 0.00 | 0.00 | 0.00 | 0.00 | 0.00 | 0.00 | 1.828 | 0.000 | 0.00 | 8.6 |
| 0.5 | 3.26 | 3.31 | 3.47 | -0.01 | -0.09 | -0.01 | 0.00 | 0.00 | 0.00 | 0.00 | 0.00 | 0.00 | 1.829 | 0.000 | 0.00 | 8.6 |
| 1.0 | 3.28 | 3.33 | 3.50 | -0.01 | -0.09 | -0.01 | 0.00 | 0.00 | 0.00 | 0.00 | 0.00 | 0.00 | 1.835 | 0.000 | 0.00 | 8.7 |
| 1.5 | 3.32 | 3.36 | 3.54 | -0.01 | -0.10 | -0.01 | 0.00 | 0.00 | 0.00 | 0.00 | 0.00 | 0.00 | 1.845 | 0.000 | 0.00 | 8.8 |
| 2.0 | 3.37 | 3.42 | 3.60 | -0.01 | -0.09 | -0.02 | 0.00 | 0.00 | 0.00 | 0.00 | 0.00 | 0.00 | 1.860 | 0.000 | 0.00 | 9.0 |
| 2.5 | 3.44 | 3.50 | 3.68 | -0.01 | -0.09 | -0.02 | 0.00 | 0.00 | 0.00 | 0.00 | 0.00 | 0.00 | 1.881 | 0.000 | 0.00 | 9.3 |
| 3.0 | 3.53 | 3.60 | 3.79 | -0.01 | -0.09 | -0.02 | 0.00 | 0.00 | 0.00 | 0.00 | 0.00 | 0.00 | 1.908 | 0.000 | 0.00 | 9.7 |
| 3.5 | 3.66 | 3.75 | 3.95 | 0.00 | -0.09 | -0.02 | 0.00 | 0.00 | 0.00 | 0.00 | 0.00 | 0.00 | 1.946 | 0.000 | 0.00 | 10.3 |
| 4.0 | 3.84 | 3.97 | 4.16 | 0.00 | -0.07 | -0.03 | 0.00 | 0.00 | 0.00 | 0.00 | 0.00 | 0.00 | 1.997 | 0.000 | 0.00 | 11.1 |
| 4.3 | 3.99 | 4.15 | 4.34 | 0.00 | -0.05 | -0.03 | 0.00 | 0.00 | 0.00 | 0.00 | 0.00 | 0.00 | 2.040 | 0.000 | 0.00 | 11.7 |
| 4.4 | 4.05 | 4.22 | 4.42 | 0.00 | -0.04 | -0.04 | 0.00 | 0.00 | 0.00 | 0.00 | 0.00 | 0.00 | 2.056 | 0.000 | 0.00 | 11.9 |
| 4.5 | 4.11 | 4.30 | 4.50 | 0.01 | -0.03 | -0.04 | 0.00 | 0.00 | 0.00 | 0.00 | 0.00 | 0.00 | 2.075 | 0.000 | 0.00 | 12.2 |
| 4.6 | 4.19 | 4.40 | 4.59 | 0.01 | -0.02 | -0.05 | 0.00 | 0.00 | 0.00 | 0.00 | 0.00 | 0.00 | 2.095 | 0.000 | 0.00 | 12.5 |
| 4.7 | 4.27 | 4.51 | 4.69 | 0.01 | 0.00 | -0.05 | 0.00 | 0.00 | 0.00 | 0.00 | 0.00 | 0.00 | 2.119 | 0.000 | 0.00 | 12.9 |
| 4.8 | 4.37 | 4.64 | 4.81 | 0.02 | 0.03 | -0.06 | 0.00 | 0.00 | 0.00 | 0.00 | 0.00 | 0.00 | 2.146 | 0.000 | 0.00 | 13.3 |
| 4.9 | 4.48 | 4.80 | 4.95 | 0.02 | 0.06 | -0.08 | 0.00 | 0.00 | 0.00 | 0.00 | 0.00 | 0.00 | 2.178 | 0.000 | 0.00 | 13.7 |
| 5.0 | 4.63 | 5.00 | 5.12 | 0.03 | 0.12 | -0.10 | 0.00 | 0.00 | 0.00 | 0.00 | 0.00 | 0.00 | 2.217 | 0.000 | 0.00 | 14.3 |
| 5.1 | 4.82 | 5.29 | 5.35 | 0.05 | 0.20 | -0.14 | 0.00 | 0.00 | 0.00 | 0.00 | 0.00 | 0.00 | 2.270 | 0.000 | 0.00 | 15.1 |
| 5.2 | 5.15 | 5.79 | 5.71 | 0.06 | 0.39 | -0.25 | 0.00 | 0.00 | 0.00 | 0.00 | 0.00 | 0.00 | 2.356 | 0.000 | 0.00 | 16.3 |
| 5.3 | 5.77 | 6.66 | 6.38 | 0.20 | 0.79 | -0.42 | 0.47 | 1.09 | 0.39 | 0.09 | 0.31 | -0.37 | 2.507 | 0.129 | 6.95 | 18.5 |
| 5.4 | 5.31 | 5.74 | 6.17 | 0.03 | 0.47 | 0.07 | 1.23 | 1.34 | 1.23 | -0.01 | 1.05 | -0.59 | 2.410 | 0.262 | 14.37 | 17.8 |
| 5.5 | 4.71 | 5.75 | 5.57 | 0.27 | -0.31 | 0.48 | 1.42 | 1.51 | 1.74 | -0.10 | 1.41 | -0.65 | 2.335 | 0.334 | 18.61 | 17.6 |
| 5.6 | 5.02 | 6.81 | 5.52 | 0.75 | -0.48 | 0.95 | 1.08 | 2.83 | 1.07 | 0.65 | 0.82 | 0.12 | 2.429 | 0.341 | 19.38 | 18.2 |
| 5.7 | 4.84 | 5.46 | 6.05 | -0.07 | -0.50 | 0.37 | 0.86 | 3.05 | 0.74 | 0.97 | 0.50 | 0.59 | 2.358 | 0.328 | 18.94 | 17.8 |
| 5.8 | 4.98 | 4.20 | 6.54 | -0.80 | -0.67 | -0.40 | 1.12 | 3.13 | 1.31 | 0.51 | 0.70 | 0.24 | 2.324 | 0.399 | 23.43 | 18.1 |
| 5.9 | 5.14 | 4.10 | 6.99 | -0.74 | -0.71 | -0.11 | 0.97 | 2.50 | 2.50 | -0.03 | 0.55 | -0.19 | 2.363 | 0.422 | 25.21 | 17.8 |
| 6.0 | 5.30 | 4.24 | 5.95 | -0.55 | -0.79 | 0.22 | 1.13 | 2.56 | 2.92 | 0.12 | 0.15 | -0.18 | 2.321 | 0.475 | 28.86 | 17.6 |
| 6.1 | 5.60 | 3.89 | 5.01 | -0.56 | -0.49 | 0.36 | 1.75 | 2.70 | 2.98 | -0.38 | 0.15 | 0.06 | 2.265 | 0.547 | 33.82 | 17.4 |
| 6.2 | 5.69 | 4.53 | 6.31 | -0.36 | -0.47 | 0.18 | 1.74 | 2.04 | 2.14 | -0.18 | 0.68 | 0.40 | 2.384 | 0.414 | 26.00 | 18.0 |
| 6.3 | 5.08 | 3.34 | 5.06 | -0.13 | -0.83 | -0.30 | 1.84 | 2.05 | 3.64 | -0.06 | 0.39 | 0.12 | 2.196 | 0.572 | 36.50 | 16.8 |
| 6.4 | 5.32 | 4.56 | 4.76 | -0.36 | -1.22 | -0.11 | 2.24 | 1.83 | 2.91 | -0.27 | 0.79 | 0.00 | 2.268 | 0.513 | 33.26 | 17.6 |
| 6.5 | 5.31 | 4.09 | 5.37 | -0.20 | -1.06 | -0.02 | 2.45 | 2.34 | 2.66 | -0.42 | 0.54 | 0.03 | 2.285 | 0.544 | 35.83 | 17.8 |
| 6.6 | 5.10 | 4.07 | 5.52 | 0.13 | -1.43 | 0.01 | 3.19 | 2.27 | 3.38 | -0.40 | 0.46 | 0.19 | 2.303 | 0.640 | 42.78 | 18.9 |
| 6.7 | 4.80 | 4.29 | 5.33 | -0.09 | -1.97 | 0.05 | 2.01 | 1.91 | 2.40 | -0.16 | 0.01 | 0.18 | 2.243 | 0.470 | 31.90 | 16.4 |
| 6.8 | 5.13 | 4.66 | 5.54 | 0.27 | -1.67 | -0.38 | 3.46 | 2.54 | 4.31 | -0.28 | -1.19 | 0.35 | 2.373 | 0.724 | 49.89 | 19.8 |
| 6.9 | 4.58 | 4.50 | 5.28 | 0.11 | -0.77 | -0.46 | 3.13 | 2.79 | 4.42 | -0.10 | -0.70 | 0.15 | 2.312 | 0.746 | 52.15 | 19.6 |
| 7.0 | 5.14 | 4.59 | 5.39 | 0.03 | -1.07 | -0.58 | 2.92 | 2.90 | 4.13 | -0.16 | -0.68 | 0.10 | 2.354 | 0.705 | 50.03 | 19.6 |
| 7.1 | 4.66 | 4.41 | 4.33 | -0.01 | -0.74 | -0.34 | 3.16 | 2.96 | 4.56 | 0.00 | -0.69 | -0.32 | 2.255 | 0.789 | 56.79 | 19.5 |
| 7.2 | 4.81 | 4.39 | 4.67 | -0.19 | -1.02 | -0.35 | 3.60 | 3.37 | 4.62 | -0.14 | -0.72 | -0.23 | 2.308 | 0.837 | 61.08 | 20.5 |
| 7.3 | 4.11 | 3.87 | 3.49 | 0.43 | -1.15 | 0.16 | 4.17 | 3.67 | 5.46 | -0.43 | -1.12 | -0.60 | 2.200 | 1.008 | 74.58 | 21.7 |
| 7.4 | 4.22 | 4.24 | 3.42 | 0.21 | -0.40 | 0.25 | 3.95 | 3.57 | 5.08 | 0.22 | -1.33 | -0.37 | 2.206 | 0.952 | 71.40 | 21.0 |
| 7.5 | 3.77 | 3.30 | 2.72 | 0.10 | -0.29 | -0.08 | 3.84 | 4.28 | 4.62 | 0.06 | -1.05 | -0.28 | 2.076 | 1.023 | 77.76 | 20.8 |
| 7.6 | 3.45 | 3.24 | 2.87 | 0.15 | -0.33 | 0.03 | 3.42 | 3.35 | 4.06 | 0.10 | -0.80 | -0.22 | 2.000 | 0.902 | 69.51 | 18.4 |
| 7.7 | 3.94 | 3.23 | 2.97 | -0.08 | -0.34 | -0.01 | 3.71 | 3.81 | 4.66 | 0.33 | -0.98 | -0.92 | 2.081 | 0.975 | 76.11 | 20.1 |
| 7.8 | 4.29 | 3.66 | 3.26 | -0.14 | -0.10 | 0.71 | 4.22 | 4.18 | 4.70 | -0.24 | -0.84 | -0.21 | 2.178 | 1.004 | 79.33 | 21.7 |
| 7.9 | 4.34 | 3.11 | 2.19 | -0.20 | -0.48 | 0.52 | 4.87 | 4.03 | 4.19 | 0.15 | -1.04 | 0.36 | 2.078 | 1.050 | 84.04 | 21.3 |
| 8.0 | 2.70 | 2.46 | 2.21 | -0.04 | 0.02 | 0.45 | 4.57 | 4.30 | 4.49 | 0.02 | -1.09 | 0.38 | 1.942 | 1.147 | 93.02 | 21.9 |
| 8.1 | 3.16 | 2.22 | 1.40 | -0.36 | -0.04 | -0.06 | 4.64 | 3.87 | 3.77 | -0.14 | -0.90 | 0.55 | 1.863 | 1.098 | 90.17 | 20.6 |
| 8.2 | 1.92 | 1.64 | 1.67 | 0.07 | 0.08 | -0.16 | 3.80 | 3.21 | 2.93 | -0.16 | -0.57 | 0.27 | 1.657 | 1.000 | 83.10 | 17.6 |
| 8.3 | 1.91 | 1.63 | 2.18 | -0.01 | -0.01 | -0.33 | 3.83 | 3.30 | 3.51 | -0.11 | -0.83 | -0.14 | 1.722 | 1.029 | 86.60 | 18.5 |
| 8.4 | 2.53 | 1.79 | 1.52 | -0.27 | 0.32 | 0.07 | 4.12 | 2.81 | 3.45 | -0.13 | -0.72 | -0.15 | 1.720 | 1.006 | 85.63 | 18.1 |
| 8.5 | 1.32 | 2.15 | 2.03 | -0.17 | 0.05 | 0.08 | 3.82 | 2.74 | 3.08 | -0.28 | -0.75 | -0.05 | 1.664 | 0.966 | 83.26 | 17.1 |
| 8.6 | 1.00 | 1.99 | 1.73 | 0.20 | 0.49 | -0.01 | 3.56 | 2.65 | 3.01 | -0.44 | -0.79 | -0.12 | 1.585 | 0.969 | 84.45 | 17.1 |
| 8.7 | 1.85 | 2.70 | 2.38 | 0.18 | 0.25 | 0.31 | 3.24 | 2.74 | 3.12 | -0.24 | -0.71 | -0.13 | 1.750 | 0.867 | 76.48 | 16.1 |
| 8.8 | 1.53 | 2.44 | 2.25 | 0.36 | 0.59 | 0.22 | 3.49 | 3.44 | 3.45 | -0.08 | -0.53 | 0.30 | 1.748 | 0.990 | 88.32 | 18.5 |
| 8.9 | 1.00 | 2.03 | 2.09 | 0.19 | 0.48 | 0.20 | 3.14 | 3.33 | 3.31 | 0.18 | -0.24 | 0.22 | 1.641 | 0.994 | 89.64 | 18.0 |
| 9.0 | 1.32 | 1.75 | 2.29 | -0.07 | -0.04 | -0.08 | 2.61 | 3.28 | 3.55 | 0.14 | -0.09 | 0.71 | 1.643 | 0.957 | 87.28 | 16.7 |
| 9.1 | 1.08 | 1.19 | 1.55 | -0.07 | 0.09 | -0.65 | 2.54 | 3.03 | 3.54 | -0.06 | -0.44 | 0.24 | 1.512 | 1.005 | 92.74 | 17.6 |
| 9.2 | 1.77 | 1.54 | 1.61 | -0.15 | 0.19 | -0.59 | 2.28 | 2.63 | 3.49 | -0.15 | -0.41 | 0.02 | 1.564 | 0.896 | 83.55 | 15.3 |
| 9.3 | 1.98 | 1.70 | 1.21 | -0.03 | 0.09 | -0.20 | 2.60 | 2.82 | 3.54 | -0.19 | -0.27 | -0.25 | 1.586 | 0.942 | 88.75 | 16.3 |
| 9.4 | 2.06 | 1.82 | 1.39 | 0.01 | -0.08 | -0.04 | 2.51 | 2.42 | 2.67 | -0.19 | -0.32 | -0.23 | 1.556 | 0.815 | 77.60 | 13.5 |
| 9.5 | 1.97 | 1.78 | 1.42 | 0.04 | -0.03 | -0.05 | 2.96 | 2.63 | 2.95 | -0.17 | -0.65 | 0.02 | 1.589 | 0.895 | 86.22 | 15.2 |
| 9.6 | 1.68 | 1.86 | 1.69 | 0.22 | 0.26 | -0.22 | 2.80 | 2.72 | 2.85 | -0.19 | -0.76 | -0.01 | 1.587 | 0.879 | 85.57 | 15.1 |
| 9.7 | 1.63 | 1.71 | 1.61 | -0.02 | 0.48 | -0.21 | 2.47 | 2.35 | 2.68 | -0.15 | -0.40 | -0.13 | 1.524 | 0.821 | 80.70 | 13.8 |
| 9.8 | 1.82 | 1.91 | 2.09 | 0.10 | 0.28 | -0.12 | 2.73 | 2.65 | 2.86 | -0.08 | -0.33 | -0.33 | 1.629 | 0.843 | 83.74 | 14.6 |
| 9.9 | 1.76 | 1.52 | 1.63 | 0.21 | 0.20 | 0.24 | 2.33 | 2.62 | 2.79 | 0.02 | -0.51 | -0.35 | 1.531 | 0.842 | 84.50 | 14.1 |
| 10.0 | 1.98 | 1.73 | 1.89 | 0.09 | 0.12 | 0.30 | 3.02 | 2.85 | 3.41 | 0.06 | -0.48 | -0.07 | 1.656 | 0.935 | 94.77 | 16.5 |
| 10.1 | 1.39 | 1.14 | 0.73 | -0.10 | 0.67 | -0.11 | 2.66 | 2.34 | 3.19 | -0.01 | -0.66 | 0.42 | 1.419 | 0.963 | 98.54 | 16.6 |
| 10.2 | 1.84 | 1.45 | 1.62 | 0.03 | 0.44 | -0.26 | 2.97 | 2.68 | 2.75 | -0.28 | -0.27 | -0.10 | 1.562 | 0.896 | 92.66 | 15.4 |
| 10.3 | 1.23 | 1.21 | 0.88 | 0.13 | 0.49 | -0.11 | 2.83 | 2.23 | 3.29 | -0.11 | -0.19 | -0.22 | 1.433 | 0.972 | 101.52 | 16.6 |
| 10.4 | 1.48 | 1.35 | 1.17 | -0.07 | 0.63 | 0.05 | 2.34 | 1.81 | 2.03 | -0.17 | -0.20 | -0.05 | 1.377 | 0.749 | 78.93 | 11.9 |
| 10.5 | 1.19 | 1.75 | 1.52 | 0.14 | -0.01 | 0.13 | 3.18 | 2.47 | 3.15 | -0.37 | -0.15 | -0.27 | 1.545 | 0.950 | 101.10 | 16.3 |
| 10.6 | 0.92 | 1.37 | 0.76 | 0.25 | 0.29 | 0.13 | 2.48 | 2.10 | 2.61 | -0.27 | -0.52 | -0.04 | 1.346 | 0.891 | 95.69 | 14.7 |
| 10.7 | 1.45 | 1.76 | 1.38 | 0.71 | 0.65 | 0.11 | 2.34 | 2.25 | 2.34 | -0.27 | -0.37 | -0.08 | 1.467 | 0.788 | 85.49 | 14.0 |
| 10.8 | 1.05 | 1.44 | 1.18 | 0.58 | 0.57 | 0.03 | 2.53 | 2.20 | 2.61 | 0.36 | -0.20 | 0.26 | 1.406 | 0.870 | 95.23 | 14.8 |
| 10.9 | 1.08 | 1.40 | 1.35 | 0.00 | 0.64 | -0.31 | 1.99 | 1.72 | 2.25 | 0.34 | -0.24 | 0.06 | 1.348 | 0.737 | 81.42 | 11.7 |
| 11.0 | 1.38 | 1.96 | 1.65 | -0.10 | 0.56 | -0.22 | 2.66 | 2.35 | 2.92 | 0.34 | 0.19 | -0.13 | 1.548 | 0.854 | 95.17 | 14.5 |
| 11.1 | 0.85 | 1.46 | 0.92 | -0.20 | 0.49 | -0.38 | 2.15 | 2.24 | 2.47 | -0.03 | -0.14 | -0.16 | 1.342 | 0.852 | 95.85 | 14.4 |
| 11.2 | 1.27 | 2.45 | 1.86 | 0.05 | 0.70 | -0.35 | 1.77 | 2.05 | 2.22 | -0.12 | 0.04 | -0.36 | 1.516 | 0.663 | 75.30 | 11.4 |
| 11.3 | 1.29 | 1.37 | 1.25 | 0.08 | 0.38 | 0.03 | 1.79 | 2.83 | 2.73 | -0.07 | 0.24 | -0.40 | 1.428 | 0.858 | 98.27 | 13.8 |
| 11.4 | 1.68 | 0.88 | 1.17 | 0.18 | 0.46 | 0.04 | 2.00 | 2.52 | 2.85 | -0.12 | 0.24 | -0.38 | 1.414 | 0.869 | 100.42 | 14.4 |
| 11.5 | 1.58 | 0.77 | 0.88 | 0.32 | 0.14 | 0.28 | 2.11 | 2.64 | 2.57 | -0.14 | 0.48 | -0.59 | 1.369 | 0.892 | 103.92 | 14.7 |
| 11.6 | 1.75 | 1.02 | 1.07 | 0.38 | 0.12 | 0.48 | 2.39 | 1.82 | 2.60 | 0.04 | 0.35 | -0.33 | 1.394 | 0.815 | 95.81 | 13.3 |
| 11.7 | 1.06 | 1.30 | 1.01 | 0.28 | 0.06 | 0.27 | 2.15 | 1.74 | 2.16 | 0.30 | 0.23 | -0.16 | 1.309 | 0.770 | 91.25 | 11.7 |
| 11.8 | 1.56 | 1.53 | 1.53 | 0.10 | 0.17 | 0.30 | 1.94 | 1.78 | 2.61 | 0.43 | 0.09 | -0.19 | 1.441 | 0.732 | 87.58 | 11.3 |
| 11.9 | 1.81 | 1.70 | 1.33 | -0.13 | 0.21 | 0.38 | 2.20 | 1.75 | 2.64 | 0.27 | 0.26 | -0.20 | 1.473 | 0.745 | 89.82 | 12.0 |
| 12.0 | 1.57 | 1.89 | 1.29 | -0.12 | -0.06 | 0.47 | 2.16 | 1.85 | 2.75 | 0.18 | 0.43 | -0.03 | 1.472 | 0.765 | 93.02 | 12.4 |
| 12.1 | 1.84 | 1.61 | 0.50 | -0.18 | -0.33 | 0.31 | 2.62 | 2.36 | 2.97 | 0.08 | 0.13 | 0.13 | 1.462 | 0.907 | 111.24 | 15.9 |
| 12.2 | 1.29 | 1.80 | 0.94 | -0.02 | 0.04 | 0.29 | 2.39 | 1.98 | 2.03 | -0.04 | 0.00 | 0.08 | 1.390 | 0.767 | 94.85 | 12.2 |
| 12.3 | 1.64 | 1.91 | 0.93 | -0.06 | -0.03 | 0.27 | 2.41 | 2.18 | 2.48 | 0.07 | 0.12 | 0.05 | 1.462 | 0.805 | 100.42 | 13.3 |
| 12.4 | 1.38 | 1.65 | 1.04 | -0.19 | -0.03 | 0.49 | 2.99 | 2.56 | 2.60 | -0.02 | 0.30 | 0.08 | 1.482 | 0.916 | 115.11 | 15.7 |
| 12.5 | 0.82 | 1.43 | 0.61 | -0.17 | -0.22 | 0.39 | 2.68 | 2.37 | 2.69 | -0.20 | 0.12 | 0.32 | 1.360 | 0.947 | 119.97 | 16.3 |
| 12.6 | 1.07 | 1.66 | 0.84 | 0.18 | -0.09 | 0.34 | 2.11 | 1.97 | 2.04 | -0.18 | 0.04 | 0.28 | 1.332 | 0.765 | 97.75 | 12.0 |
| 12.7 | 0.95 | 1.75 | 0.73 | 0.25 | -0.15 | 0.18 | 2.29 | 2.29 | 2.30 | 0.10 | 0.00 | 0.40 | 1.360 | 0.843 | 108.50 | 13.8 |
| 12.8 | 1.30 | 1.80 | 0.82 | 0.04 | 0.01 | 0.18 | 2.06 | 2.53 | 2.17 | 0.20 | -0.01 | 0.37 | 1.399 | 0.805 | 104.49 | 12.8 |
| 12.9 | 1.05 | 1.48 | 0.44 | 0.02 | -0.20 | -0.05 | 2.01 | 2.31 | 1.70 | 0.02 | -0.05 | 0.34 | 1.270 | 0.790 | 103.27 | 12.6 |
| 13.0 | 1.29 | 1.75 | 1.13 | 0.07 | -0.14 | -0.01 | 1.99 | 2.65 | 1.70 | 0.10 | -0.03 | 0.36 | 1.400 | 0.756 | 99.60 | 11.5 |
| 13.1 | 1.10 | 1.04 | 0.97 | -0.04 | -0.28 | -0.12 | 2.42 | 3.02 | 2.13 | 0.23 | 0.00 | 0.27 | 1.372 | 0.919 | 122.05 | 15.1 |
| 13.2 | 1.25 | 1.38 | 1.27 | -0.17 | -0.29 | 0.10 | 2.05 | 2.52 | 1.90 | 0.11 | -0.19 | 0.24 | 1.382 | 0.780 | 104.36 | 12.0 |
| 13.3 | 1.22 | 0.86 | 1.07 | -0.13 | -0.19 | -0.24 | 2.32 | 2.67 | 2.11 | -0.12 | -0.28 | 0.40 | 1.348 | 0.877 | 118.20 | 14.1 |
| 13.4 | 1.35 | 0.85 | 0.96 | 0.09 | -0.08 | -0.29 | 2.49 | 2.40 | 2.09 | 0.06 | -0.28 | 0.28 | 1.343 | 0.866 | 117.65 | 14.1 |
| 13.5 | 0.68 | 0.75 | 0.85 | -0.23 | -0.07 | -0.30 | 2.10 | 2.01 | 2.00 | -0.07 | -0.35 | 0.20 | 1.210 | 0.841 | 115.11 | 13.7 |
| 13.6 | 0.90 | 1.33 | 1.08 | 0.06 | -0.01 | -0.46 | 2.14 | 2.10 | 1.88 | -0.18 | -0.38 | 0.07 | 1.308 | 0.780 | 107.47 | 12.2 |
| 13.7 | 0.87 | 1.05 | 1.02 | -0.04 | 0.25 | -0.20 | 1.83 | 2.10 | 1.83 | 0.16 | -0.31 | -0.25 | 1.252 | 0.767 | 106.45 | 11.6 |
| 13.8 | 1.26 | 1.20 | 1.17 | -0.17 | 0.11 | -0.06 | 2.16 | 2.40 | 1.91 | 0.00 | -0.22 | -0.10 | 1.357 | 0.795 | 111.13 | 12.3 |
| 13.9 | 1.02 | 1.04 | 1.53 | -0.05 | 0.23 | -0.08 | 2.25 | 2.05 | 1.85 | -0.22 | -0.33 | 0.04 | 1.335 | 0.767 | 108.12 | 11.8 |
| 14.0 | 0.78 | 1.37 | 1.45 | 0.17 | 0.47 | -0.14 | 2.37 | 2.14 | 2.98 | -0.08 | -0.20 | 0.09 | 1.409 | 0.885 | 125.64 | 14.8 |
| 14.1 | 0.64 | 1.41 | 0.55 | -0.09 | 0.27 | -0.30 | 2.22 | 2.45 | 2.44 | 0.14 | 0.23 | -0.08 | 1.302 | 0.909 | 129.90 | 15.7 |
| 14.2 | 0.51 | 1.22 | 1.03 | 0.00 | 0.21 | -0.12 | 2.04 | 2.86 | 1.90 | -0.15 | 0.22 | -0.23 | 1.297 | 0.874 | 125.73 | 14.3 |
| 14.3 | 0.68 | 0.65 | 1.21 | 0.02 | -0.12 | 0.04 | 1.50 | 1.97 | 1.83 | -0.11 | 0.24 | -0.07 | 1.184 | 0.747 | 108.31 | 11.2 |
| 14.4 | 0.99 | 1.13 | 1.22 | -0.02 | -0.21 | -0.09 | 1.72 | 2.34 | 2.32 | 0.00 | 0.02 | 0.05 | 1.326 | 0.802 | 117.07 | 12.4 |
| 14.5 | 1.04 | 0.85 | 1.14 | 0.07 | -0.19 | -0.10 | 1.81 | 2.86 | 2.39 | -0.22 | 0.03 | -0.20 | 1.337 | 0.880 | 129.35 | 14.1 |
| 14.6 | 1.42 | 0.56 | 1.41 | 0.25 | -0.47 | -0.02 | 2.06 | 2.31 | 2.63 | -0.01 | -0.13 | -0.04 | 1.364 | 0.855 | 126.53 | 14.4 |
| 14.7 | 0.77 | 0.57 | 0.56 | 0.09 | -0.19 | 0.05 | 1.99 | 2.22 | 2.84 | -0.07 | -0.53 | -0.12 | 1.238 | 0.949 | 141.45 | 16.1 |
| 14.8 | 0.94 | 0.47 | 0.44 | 0.23 | 0.05 | -0.11 | 2.03 | 2.31 | 2.76 | -0.05 | -0.42 | -0.01 | 1.236 | 0.956 | 143.44 | 16.4 |
| 14.9 | 0.94 | 0.72 | 0.64 | 0.12 | 0.08 | 0.01 | 2.10 | 2.08 | 2.35 | 0.16 | -0.33 | -0.09 | 1.240 | 0.878 | 132.53 | 14.2 |
| 15.0 | 0.61 | 0.46 | 0.34 | 0.00 | 0.00 | 0.03 | 2.04 | 2.13 | 2.39 | 0.08 | -0.19 | -0.04 | 1.162 | 0.940 | 142.84 | 16.3 |
| 15.1 | 0.78 | 0.71 | 0.40 | 0.06 | 0.01 | -0.13 | 1.57 | 1.87 | 2.03 | -0.09 | -0.22 | 0.04 | 1.131 | 0.806 | 123.30 | 12.8 |
| 15.2 | 1.09 | 0.64 | 0.60 | 0.12 | -0.06 | -0.04 | 1.79 | 2.15 | 2.15 | 0.06 | -0.33 | -0.25 | 1.215 | 0.835 | 128.64 | 13.3 |
| 15.5 | 0.64 | 0.44 | 0.11 | -0.01 | 0.38 | 0.12 | 2.14 | 2.06 | 2.22 | -0.04 | -0.56 | 0.10 | 1.135 | 0.944 | 148.25 | 16.6 |
| 16.0 | 0.71 | 0.29 | 0.21 | 0.02 | 0.37 | 0.11 | 1.62 | 1.59 | 1.49 | 0.03 | 0.05 | 0.01 | 1.005 | 0.780 | 126.41 | 14.1 |
| 16.5 | 0.71 | 0.61 | 0.40 | -0.04 | 0.33 | 0.04 | 1.75 | 1.51 | 1.67 | 0.04 | 0.00 | 0.08 | 1.075 | 0.764 | 127.78 | 12.5 |
| 17.0 | 0.53 | 0.58 | 0.39 | -0.05 | 0.19 | -0.03 | 1.78 | 1.66 | 1.62 | 0.05 | 0.23 | -0.01 | 1.064 | 0.794 | 136.76 | 13.2 |
| 17.5 | 0.44 | 0.55 | 0.41 | 0.01 | 0.09 | -0.07 | 1.93 | 1.78 | 1.70 | 0.07 | 0.10 | -0.02 | 1.078 | 0.835 | 148.15 | 14.1 |
| 18.0 | 0.56 | 0.44 | 0.39 | 0.03 | 0.19 | 0.05 | 1.63 | 1.82 | 1.57 | 0.02 | -0.02 | -0.03 | 1.048 | 0.797 | 145.48 | 13.4 |
| 18.5 | 0.26 | 0.22 | 0.31 | -0.10 | 0.14 | 0.01 | 1.68 | 1.58 | 1.50 | 0.04 | 0.04 | 0.01 | 0.967 | 0.820 | 153.76 | 14.9 |
| 19.0 | 0.12 | 0.10 | 0.17 | -0.05 | 0.07 | 0.03 | 1.48 | 1.53 | 1.64 | 0.00 | -0.01 | 0.05 | 0.918 | 0.845 | 162.80 | 16.5 |
| 19.5 | 0.34 | 0.21 | 0.20 | 0.00 | 0.14 | -0.02 | 1.44 | 1.34 | 1.39 | -0.02 | 0.05 | -0.12 | 0.912 | 0.762 | 150.58 | 14.0 |
| 20.0 | 0.25 | 0.23 | 0.20 | -0.01 | 0.11 | -0.01 | 1.59 | 1.41 | 1.46 | 0.04 | 0.20 | -0.02 | 0.929 | 0.800 | 162.16 | 15.0 |
| 20.5 | 0.18 | 0.32 | 0.13 | 0.00 | -0.03 | 0.04 | 1.42 | 1.18 | 1.27 | 0.08 | 0.13 | -0.05 | 0.872 | 0.740 | 153.86 | 13.9 |
| 21.0 | 0.12 | 0.27 | 0.15 | -0.08 | -0.04 | 0.04 | 1.33 | 1.17 | 1.18 | 0.01 | 0.11 | -0.02 | 0.843 | 0.728 | 155.00 | 14.1 |
| 21.5 | 0.15 | 0.23 | 0.16 | -0.08 | 0.07 | 0.03 | 1.16 | 1.14 | 1.09 | -0.02 | 0.07 | 0.03 | 0.814 | 0.694 | 151.32 | 13.9 |
| 22.0 | 0.16 | 0.25 | 0.16 | -0.02 | 0.04 | 0.01 | 0.98 | 1.01 | 0.91 | -0.01 | 0.05 | 0.04 | 0.766 | 0.631 | 140.76 | 13.0 |
| 22.5 | 0.20 | 0.26 | 0.17 | -0.03 | 0.04 | 0.01 | 0.95 | 0.98 | 0.94 | -0.03 | 0.04 | 0.05 | 0.772 | 0.621 | 141.72 | 12.5 |
| 23.0 | 0.14 | 0.06 | 0.22 | -0.10 | 0.06 | -0.01 | 0.84 | 0.87 | 0.89 | -0.04 | 0.02 | -0.01 | 0.713 | 0.607 | 141.47 | 14.0 |
| 23.5 | 0.20 | 0.34 | 0.17 | -0.02 | 0.02 | -0.01 | 0.85 | 0.93 | 0.92 | -0.04 | 0.05 | 0.03 | 0.763 | 0.590 | 140.58 | 11.8 |
| 24.0 | 0.14 | 0.13 | 0.12 | 0.00 | 0.01 | -0.05 | 0.77 | 0.89 | 0.80 | -0.05 | 0.02 | 0.01 | 0.692 | 0.591 | 143.73 | 13.8 |
| 24.5 | 0.18 | 0.15 | 0.12 | 0.03 | 0.00 | -0.02 | 0.71 | 0.77 | 0.73 | 0.00 | 0.02 | 0.00 | 0.672 | 0.548 | 136.17 | 13.2 |
| 25.0 | 0.22 | 0.10 | 0.13 | 0.01 | 0.00 | 0.00 | 0.65 | 0.66 | 0.67 | -0.01 | 0.01 | -0.02 | 0.642 | 0.514 | 130.17 | 13.3 |

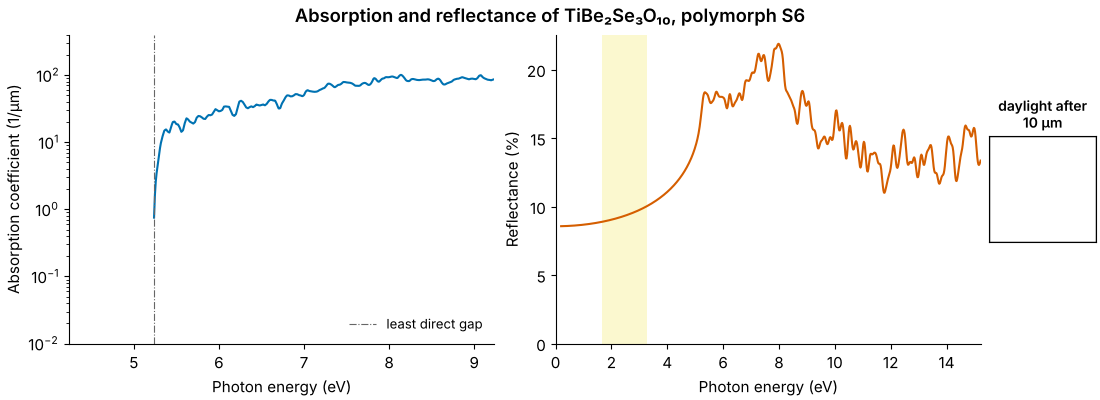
The absorption coefficient of the mean permittivity (left), and the reflectance face on as a mean over polarisations, smoothed by 0.05 eV (middle), moved up by 1.18 eV to HSE06's gap. Yellow marks the visible range. The square is the colour of daylight after 10 µm of the crystal, with no loss to reflection.

Daylight that has passed 10 µm of the crystal has the CIELAB coordinates L* 100, a* 0, b* 0, which is colourless. With no shift it has L* 100, a* 0, b* 0, which is colourless. Daylight and the eye are the CIE's standards, D65 and the observer of 1931.

These are the most prominent peaks of the mean ε₂ between bands below 15 eV, after smoothing by 0.1 eV. The shares are those of the transitions within 0.25 eV of each, by the shells on which they start and end.

| Energy (eV) | ε₂ | Largest shares |
| --- | --- | --- |
| 7.96 | 4.36 | O p → Ti d 27%, O p → O p 23% and O p → Se p 22% |
| 12.40 | 2.48 | O p → O p 22%, O p → Se p 19% and O p → Ti d 11% |

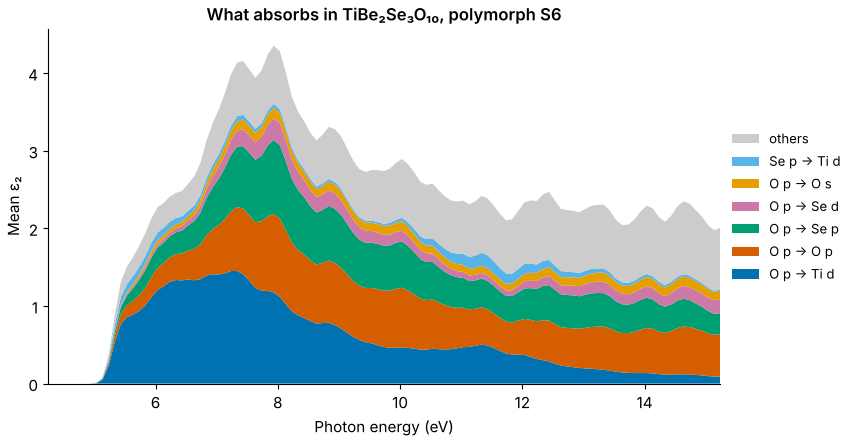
The mean ε₂, moved up by 1.18 eV to HSE06's gap, smoothed by 0.1 eV and split by the shells on which its transitions start and end. The shares are those at the coarser mesh's points, by the states' weights in the atoms' spheres.

#### Energy loss and films

A fast electron loses energy in proportion to −Im(1/ε), which peaks at a plasmon, where ε₁ passes through zero. A peak at which ε₁ stays far from zero comes from transitions between bands, and the main plasmon can lie above the range shown. Local fields, which are left out, move such peaks, and transitions above 30 eV count here only by their static part. The curve is highest near the end of its range, and isn't reliable there, since local fields can damp such a rise strongly and the calculated bands are running out.

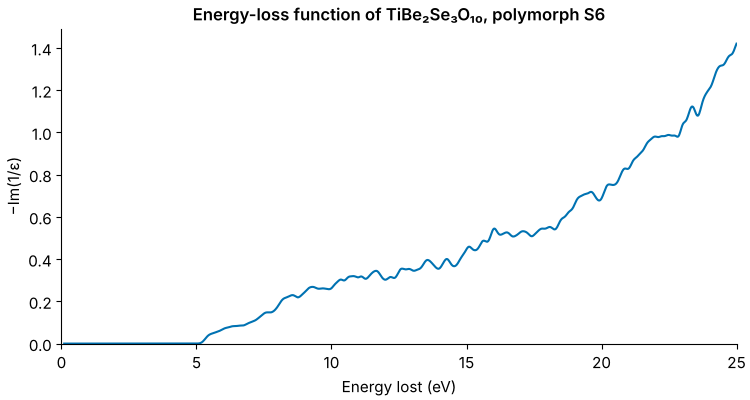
The loss function of the mean permittivity, as fast electrons would see it at small angles, moved up by 1.18 eV to HSE06's gap, smoothed by 0.1 eV.

A free-standing film of thickness d passes the share |(1 − r²) e^(iδ) / (1 − r² e^(2iδ))|² of the light, with r = (√ε − 1)/(√ε + 1) and δ = 2π √ε d/λ. The table gives it in %, for the mean permittivity.

| Wavelength (nm) | 50 nm | 200 nm | 1000 nm |
| --- | --- | --- | --- |
| 193 | 12.6 | 0.1 | 0.0 |
| 248 | 92.3 | 57.6 | 90.4 |
| 355 | 66.7 | 85.9 | 99.1 |
| 405 | 67.6 | 94.6 | 68.1 |
| 486 | 71.3 | 69.2 | 81.4 |
| 589 | 76.4 | 80.5 | 75.4 |
| 656 | 79.3 | 93.4 | 75.0 |
| 1064 | 90.0 | 77.8 | 70.9 |
| 1550 | 94.8 | 70.9 | 74.4 |
| 2500 | 97.9 | 79.3 | 71.1 |

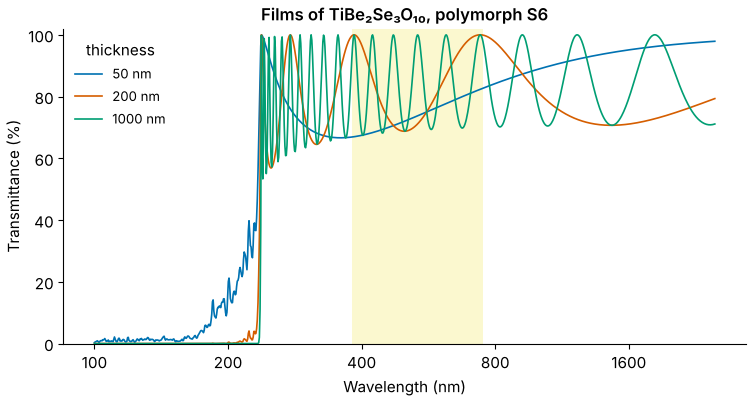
The transmittance of free-standing films of fine grains, with their interference fringes, moved up by 1.18 eV to HSE06's gap. Yellow marks the visible range.

#### Refractive index

Under the gap the principal indices are the roots of the tensor's eigenvalues, and the birefringence is the greatest less the least. The lattice's part, which lowers the index in the infrared, is left out.

| Wavelength (nm) | Least | Middle | Greatest | Mean | Birefringence |
| --- | --- | --- | --- | --- | --- |
| 248 | 2.143 | 2.229 | 2.277 | 2.216 | 0.134 |
| 355 | 1.906 | 1.936 | 1.992 | 1.945 | 0.086 |
| 405 | 1.875 | 1.902 | 1.959 | 1.912 | 0.084 |
| 486 | 1.847 | 1.873 | 1.929 | 1.883 | 0.082 |
| 589 | 1.828 | 1.853 | 1.909 | 1.864 | 0.081 |
| 656 | 1.821 | 1.846 | 1.902 | 1.856 | 0.080 |
| 1064 | 1.804 | 1.827 | 1.883 | 1.838 | 0.079 |
| 1550 | 1.798 | 1.822 | 1.877 | 1.832 | 0.078 |
| 2500 | 1.796 | 1.818 | 1.873 | 1.829 | 0.078 |
| 5000 | 1.794 | 1.817 | 1.872 | 1.828 | 0.078 |

The Abbe number is (n₅₈₉ − 1)/(n₄₈₆ − n₆₅₆) = 0.8637/0.02664 = 32. Infrared phonons and excitons, which are missing, would both lower it.

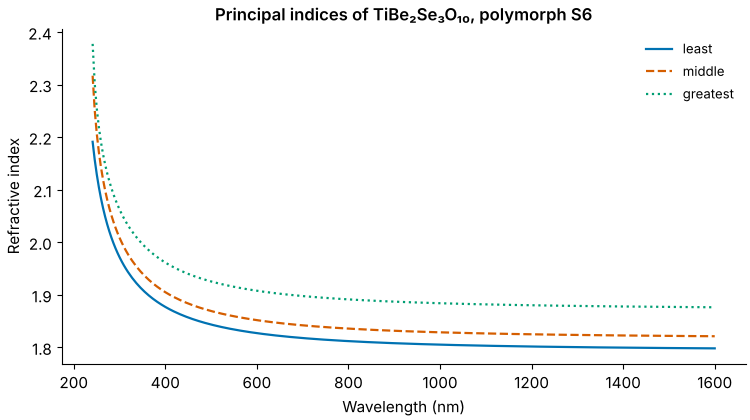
The three principal refractive indices where the crystal doesn't absorb by direct transitions, moved up by 1.18 eV to HSE06's gap. The lattice's part is left out.

Up to 3.93 eV the mean permittivity fits Sellmeier's form n² = 1.9752 + 1.3653 λ²/(λ² − 0.03088), with λ in µm, and misses by 4.5e-04 as a root mean square. From it come the group index, n − λ dn/dλ, and the dispersion of the group velocity, λ³/(2πc²) d²n/dλ². The lattice's part, which turns the dispersion negative in the infrared, is left out.

| Wavelength (nm) | Index | Group index | Dispersion (fs²/mm) |
| --- | --- | --- | --- |
| 355 | 1.945 | 2.247 | 786 |
| 405 | 1.912 | 2.116 | 559 |
| 486 | 1.883 | 2.009 | 382 |
| 589 | 1.864 | 1.942 | 274 |
| 656 | 1.856 | 1.918 | 233 |
| 1064 | 1.838 | 1.860 | 125 |
| 1550 | 1.833 | 1.842 | 82 |
| 2500 | 1.830 | 1.833 | 50 |

#### Excitons

The gap is indirect, so this is the exciton between the two band edges, and not the one that light makes directly. The band structure's run gave the edges' curvatures along x, y and z, as inverse masses in units of the free electron's: 0.546, 0.420, 0.147 for holes and 0.089, 0.520, 0.163 for electrons. Their means are 0.371 and 0.257, so the reduced mass is μ = 1/(0.371 + 0.257) = 1.592. With the electronic permittivity ε = 3.34, the hydrogen model binds an exciton by 13.606 eV × μ/ε² = 1941 meV, at a radius of 0.529 Å × ε/μ = 1.1 Å. That radius is under 8 Å, the least at which the model is trusted here, so the number only says that the exciton is tightly bound.

#### Error bars

Each value was found again from the coarser mesh's spectrum, and with the gap raised by its own error bar. Its error bar is the root of the sum of the two changes' squares. That covers the sampling of the Brillouin zone alone. The last column has each value with r²SCAN+rVV10's own gap, and so shows how much it hangs on the functional. Neither covers excitons, local fields or the lattice's motion.

|  | Finer mesh | Coarser mesh | Gap raised by its error bar | ± | With no shift |
| --- | --- | --- | --- | --- | --- |
| Mean electronic permittivity after the shift | 3.340 | 3.339 | 3.339 | 0.001 | 3.667 |
| Least principal permittivity | 3.218 | 3.216 | 3.217 | 0.002 | 3.524 |
| Greatest principal permittivity | 3.503 | 3.502 | 3.502 | 0.001 | 3.854 |
| Mean index at 589 nm | 1.8637 | 1.8633 | 1.8633 | 0.0005 | 1.9755 |
| Birefringence at 589 nm without local fields | 0.0808 | 0.0810 | 0.0808 | 0.0002 | 0.0899 |
| Abbe number | 32.4 | 32.4 | 32.5 | 0.1 | 20.4 |
| Energy at which absorption first reaches 1 per µm (eV) | 5.242 | 5.246 | 5.249 | 0.008 | 4.063 |
| Absorption 0.5 eV above the least direct gap (1/µm) | 23.00 | 24.62 | 22.76 | 1.65 | 18.03 |
| Absorption 1 eV above the least direct gap (1/µm) | 39.57 | 38.24 | 38.91 | 1.49 | 31.75 |
| Reflectance at 589 nm (%) | 9.10 | 9.09 | 9.09 | 0.01 | 10.75 |

The error bar of HSE06's gaps is the 0.0041 eV between its two meshes, and covers the mesh alone.

#### Limits

The least gap is 0.10 eV under the least direct one, and absorption between the two, which needs a phonon, is left out.

The shift rests on HSE06. Another hybrid can give another gap, which the error bars don't cover.

The exciton's radius is too small for the hydrogen model, so its binding is only a rough size.

Local fields differ between the axes, so they can change the birefringence by far more than its error bar here. A self-consistent response to a field includes them, and this spectrum doesn't.



Further known sources of error: the limited number of empty bands.

## Carrier masses of TiBe2Se3O10 (S6)

The bands are VASP's, in r²SCAN, with a Hubbard U where the polymorph has one.

The values are those of state S6, which stands for the polymorph.

### The bands

The cell, in Å, is the one relaxed in r²SCAN+rVV10, with 16 atoms. Tensors below are in its Cartesian frame, directions in square brackets are the nearest short multiples of its vectors, within 8°, and k-points are fractions of its reciprocal vectors.

```
    4.8677     0.0150    -0.0145
    1.4561     6.7924    -0.0044
    2.3739     2.6525     6.4202
```

The density was found in r²SCAN without spin–orbit coupling, in VASP, with plane waves to 500 eV on a 6×4×4 mesh. rVV10, which serves the forces, is left out.

VASP printed these iterations, with the energy, its change and the residuals:

```
       N       E                     dE             d eps       ncg     rms          rms(c)
DAV:   1    -0.155881482065E+03   -0.15588E+03   -0.31950E+00 11344   0.274E+01    0.428E+00
DAV:   2    -0.155438127784E+03    0.44335E+00   -0.11466E+00 12504   0.207E+01    0.236E+00
DAV:   3    -0.155357821278E+03    0.80307E-01   -0.17927E-01 12088   0.772E+00    0.557E-01
DAV:   4    -0.155355610672E+03    0.22106E-02   -0.32857E-02 11840   0.198E+00    0.230E-01
DAV:   5    -0.155355557450E+03    0.53222E-04   -0.34142E-03 11664   0.613E-01    0.126E-01
DAV:   6    -0.155355520693E+03    0.36757E-04   -0.10755E-03 12496   0.388E-01    0.368E-02
DAV:   7    -0.155355522422E+03   -0.17292E-05   -0.13264E-04  7192   0.121E-01    0.197E-02
DAV:   8    -0.155355532555E+03   -0.10132E-04   -0.46200E-05  5872   0.884E-02    0.814E-03
DAV:   9    -0.155355541136E+03   -0.85816E-05   -0.17872E-05  4712   0.613E-02    0.391E-03
DAV:  10    -0.155355541959E+03   -0.82311E-06   -0.78650E-06  4976   0.405E-02
   1 F= -.15535554E+03 E0= -.15535554E+03  d E =-.466153E-38
```

Transport needs the bands' slopes within a few kT of each edge, which a uniform mesh smooths over where a valley is narrow. So the levels were found on a 10×8×6 mesh. No band bends sharply enough near an edge to need a finer spacing there. The mesh has 244 distinct k-points. 8 valence and 4 conduction bands come within 1.2 eV of the edges, and BoltzTraP2 fitted each by a Fourier series that reaches 93 Å in real space. The density, the levels and the fit took 633 s on 16 CPUs (AMD EPYC).

These are the levels in eV that VASP returned at the 160 k-points that come nearest to either edge, with the nearest first. V1 is the highest valence level and C1 the lowest conduction level.

| k | V3 | V2 | V1 | C1 | C2 | C3 |
| --- | --- | --- | --- | --- | --- | --- |
| (0.5, 0, 0) | 0.8571 | 1.0191 | 1.3251 | 5.4677 | 5.7756 | 5.9905 |
| (0.2, 0.5, 0) | 0.8647 | 0.9161 | 1.1501 | 5.2834 | 5.7979 | 5.9844 |
| (0.1, 0.5, 0) | 0.8609 | 0.9094 | 1.1434 | 5.2836 | 5.8128 | 5.9777 |
| (0, 0.5, 0) | 0.8675 | 0.9099 | 1.1388 | 5.2847 | 5.8200 | 5.9695 |
| (0.3, 0.5, 0) | 0.9021 | 0.9559 | 1.1551 | 5.2883 | 5.7794 | 5.9795 |
| (0.3, 0.5, −0.167) | 0.9253 | 0.9632 | 1.0812 | 5.2890 | 5.8339 | 6.0078 |
| (0.2, 0.5, −0.167) | 0.8852 | 0.9191 | 1.0595 | 5.2892 | 5.8403 | 6.0037 |
| (0.5, 0.125, 0.167) | 0.9018 | 1.0297 | 1.3134 | 5.4490 | 5.7525 | 6.0077 |
| (0.4, 0.5, −0.167) | 0.9523 | 1.0125 | 1.1550 | 5.2955 | 5.8172 | 5.9913 |
| (0.1, 0.5, −0.167) | 0.8631 | 0.9036 | 1.0826 | 5.2957 | 5.8394 | 5.9836 |
| (0.4, 0.5, 0) | 0.9349 | 1.0180 | 1.1697 | 5.2962 | 5.7603 | 5.9765 |
| (0.5, 0, 0.167) | 0.8602 | 1.0240 | 1.3090 | 5.4705 | 5.7038 | 5.9609 |
| (0.5, 0.5, 0) | 0.9456 | 1.0456 | 1.1812 | 5.3001 | 5.7520 | 5.9773 |
| (0, 0.5, 0.167) | 0.8618 | 0.9018 | 1.1194 | 5.3027 | 5.8394 | 5.9587 |
| (0.5, 0.5, 0.167) | 0.9478 | 1.0587 | 1.2112 | 5.3037 | 5.7999 | 5.9594 |
| (0.2, −0.375, 0) | 0.8583 | 0.9483 | 1.0808 | 5.3043 | 5.7988 | 5.9769 |
| (0.1, 0.5, 0.167) | 0.8574 | 0.9083 | 1.1627 | 5.3055 | 5.8333 | 5.9467 |
| (0.2, 0.5, 0.167) | 0.8618 | 0.9348 | 1.2020 | 5.3065 | 5.8171 | 5.9443 |
| (0.3, −0.375, 0) | 0.8951 | 0.9787 | 1.1062 | 5.3074 | 5.7869 | 5.9732 |
| (0.1, −0.375, 0) | 0.8494 | 0.9263 | 1.0959 | 5.3079 | 5.8096 | 5.9770 |
| (0.3, 0.5, 0.167) | 0.8896 | 0.9914 | 1.2260 | 5.3081 | 5.8013 | 5.9344 |
| (0.4, 0.5, 0.167) | 0.9238 | 1.0504 | 1.2307 | 5.3083 | 5.7936 | 5.9339 |
| (0.2, 0.375, −0.167) | 0.8701 | 0.8928 | 1.1213 | 5.3087 | 5.7930 | 5.9991 |
| (0.4, 0.125, 0.167) | 0.8715 | 1.0724 | 1.2977 | 5.4495 | 5.7465 | 6.0080 |
| (0.4, 0, 0.167) | 0.8213 | 1.0434 | 1.2971 | 5.4675 | 5.7002 | 5.9474 |
| (0.5, 0.125, 0) | 0.8784 | 1.0305 | 1.2969 | 5.4413 | 5.7856 | 5.9889 |
| (0.4, 0, 0) | 0.8481 | 1.0347 | 1.2966 | 5.4679 | 5.7741 | 5.9827 |
| (0.1, 0.375, −0.167) | 0.8608 | 0.8824 | 1.1247 | 5.3106 | 5.8006 | 5.9778 |
| (0.3, 0.375, −0.167) | 0.9182 | 0.9470 | 1.1150 | 5.3121 | 5.7747 | 6.0042 |
| (0.4, 0.5, −0.333) | 0.9696 | 1.0283 | 1.2088 | 5.3124 | 5.8556 | 6.0413 |
| (0, 0.375, −0.167) | 0.8660 | 0.9083 | 1.1168 | 5.3129 | 5.7981 | 5.9540 |
| (0.1, −0.375, 0.167) | 0.8589 | 0.9421 | 1.1165 | 5.3130 | 5.7820 | 5.9450 |
| (0, 0.375, 0) | 0.8586 | 0.8991 | 1.1305 | 5.3132 | 5.8212 | 5.9706 |
| (0.3, 0.5, −0.333) | 0.9309 | 0.9891 | 1.1242 | 5.3135 | 5.8648 | 6.0436 |
| (0.2, −0.375, 0.167) | 0.8534 | 0.9691 | 1.1364 | 5.3145 | 5.7584 | 5.9420 |
| (0.5, 0.25, 0.333) | 0.9432 | 1.0590 | 1.2915 | 5.4010 | 5.7542 | 6.0485 |
| (0.5, 0.125, 0.333) | 0.8946 | 1.0436 | 1.2914 | 5.4554 | 5.6807 | 5.9680 |
| (0.4, −0.375, 0) | 0.9244 | 1.0258 | 1.1572 | 5.3159 | 5.7735 | 5.9762 |
| (0.5, 0.5, 0.333) | 0.9700 | 1.0732 | 1.2612 | 5.3159 | 5.8477 | 6.0050 |
| (0.1, 0.375, 0) | 0.8578 | 0.8894 | 1.1656 | 5.3160 | 5.8228 | 5.9706 |
| (0.2, 0.375, 0) | 0.8625 | 0.9198 | 1.1846 | 5.3178 | 5.8112 | 5.9714 |
| (0.3, −0.375, 0.167) | 0.8639 | 1.0109 | 1.1651 | 5.3198 | 5.7354 | 5.9350 |
| (0.4, 0.375, −0.167) | 0.9396 | 1.0304 | 1.1383 | 5.3198 | 5.7481 | 5.9909 |
| (0.2, 0.5, −0.333) | 0.9050 | 0.9643 | 1.0438 | 5.3206 | 5.8698 | 6.0141 |
| (0.3, 0.375, 0) | 0.8948 | 0.9923 | 1.1819 | 5.3213 | 5.7943 | 5.9665 |
| (0.3, −0.375, −0.167) | 0.9369 | 0.9520 | 1.0904 | 5.3214 | 5.8552 | 6.0228 |
| (0.4, 0.5, 0.333) | 0.9444 | 1.0733 | 1.2701 | 5.3219 | 5.8477 | 5.9730 |
| (0.5, 0.375, 0) | 0.9415 | 1.0621 | 1.1833 | 5.3233 | 5.7695 | 5.9767 |
| (0.4, −0.375, −0.167) | 0.9572 | 1.0018 | 1.1832 | 5.3241 | 5.8574 | 6.0188 |
| (0.5, 0.5, 0.5) | 0.9861 | 1.0800 | 1.2817 | 5.3241 | 5.8537 | 6.0703 |
| (0.4, 0.375, 0) | 0.9299 | 1.0591 | 1.1770 | 5.3247 | 5.7782 | 5.9690 |
| (0.2, −0.375, −0.167) | 0.9119 | 0.9510 | 1.0033 | 5.3255 | 5.8480 | 6.0102 |
| (0.4, −0.375, 0.167) | 0.8928 | 1.0612 | 1.1846 | 5.3257 | 5.7201 | 5.9397 |
| (0.5, 0.375, −0.167) | 0.9251 | 1.0759 | 1.1752 | 5.3259 | 5.7249 | 5.9644 |
| (0.3, 0.375, −0.333) | 0.9074 | 0.9945 | 1.1051 | 5.3260 | 5.7968 | 6.0294 |
| (0.4, 0.125, 0.333) | 0.8604 | 1.0572 | 1.2804 | 5.4547 | 5.6859 | 5.9884 |
| (0.4, 0.5, 0.5) | 0.9695 | 1.0619 | 1.2602 | 5.3264 | 5.8550 | 6.0722 |
| (0.4, 0.25, 0.333) | 0.9152 | 1.0841 | 1.2796 | 5.4029 | 5.7603 | 6.0669 |
| (0.5, 0.375, 0.5) | 0.9639 | 1.0744 | 1.2785 | 5.3458 | 5.8049 | 6.0448 |
| (0.2, 0.375, −0.333) | 0.8671 | 0.9987 | 1.0267 | 5.3281 | 5.8031 | 6.0178 |
| (0.3, 0.5, 0.333) | 0.9136 | 1.0206 | 1.2473 | 5.3285 | 5.8550 | 5.9577 |
| (0.4, 0.375, −0.333) | 0.9407 | 1.0282 | 1.1865 | 5.3294 | 5.7809 | 6.0117 |
| (0.4, −0.125, −0.167) | 0.9012 | 0.9917 | 1.2770 | 5.4495 | 5.7562 | 6.0119 |
| (0.5, 0.375, 0.167) | 0.9596 | 1.0661 | 1.2345 | 5.3302 | 5.8581 | 5.9783 |
| (0.5, 0.25, 0.167) | 0.9390 | 1.0553 | 1.2754 | 5.3905 | 5.8191 | 6.0456 |
| (0.5, 0.375, 0.333) | 0.9763 | 1.0746 | 1.2746 | 5.3436 | 5.8310 | 6.0780 |
| (0.1, 0.5, −0.333) | 0.8912 | 0.9465 | 1.0262 | 5.3320 | 5.8696 | 5.9762 |
| (0.4, 0.375, 0.333) | 0.9494 | 1.0909 | 1.2734 | 5.3480 | 5.8384 | 6.0478 |
| (0.3, 0.5, 0.5) | 0.9372 | 1.0106 | 1.2096 | 5.3333 | 5.8573 | 6.0541 |
| (0.1, −0.375, −0.167) | 0.8730 | 0.9197 | 1.0400 | 5.3348 | 5.8422 | 5.9979 |
| (0.5, 0.375, −0.333) | 0.9273 | 1.0771 | 1.2348 | 5.3352 | 5.7630 | 5.9761 |
| (0.4, −0.125, 0) | 0.8691 | 1.0157 | 1.2712 | 5.4378 | 5.7797 | 5.9678 |
| (0.1, 0.375, −0.333) | 0.8720 | 0.9556 | 1.0295 | 5.3353 | 5.7994 | 5.9857 |
| (0.2, 0.5, 0.333) | 0.8926 | 0.9528 | 1.2019 | 5.3354 | 5.8642 | 5.9430 |
| (0.4, 0.375, 0.167) | 0.9366 | 1.0891 | 1.2422 | 5.3360 | 5.8642 | 5.9342 |
| (0.4, 0, −0.167) | 0.8629 | 1.0145 | 1.2694 | 5.4728 | 5.7115 | 5.9884 |
| (0.3, 0.375, 0.167) | 0.9010 | 1.0412 | 1.2351 | 5.3397 | 5.8720 | 5.9272 |
| (0.4, −0.375, 0.333) | 0.8999 | 1.0754 | 1.2377 | 5.3401 | 5.7513 | 5.9512 |
| (0, 0.5, 0.333) | 0.8712 | 0.9237 | 1.0777 | 5.3404 | 5.8695 | 5.9459 |
| (0.1, 0.5, 0.333) | 0.8813 | 0.9124 | 1.1419 | 5.3410 | 5.8706 | 5.9336 |
| (0, 0.375, −0.333) | 0.8900 | 0.9244 | 1.0540 | 5.3421 | 5.7893 | 5.9530 |
| (0.3, −0.375, 0.333) | 0.8762 | 1.0274 | 1.2070 | 5.3425 | 5.7492 | 5.9441 |
| (0, 0.375, 0.167) | 0.8490 | 0.9059 | 1.1064 | 5.3428 | 5.8473 | 5.9847 |
| (0.2, 0.375, 0.167) | 0.8715 | 0.9664 | 1.2108 | 5.3428 | 5.8712 | 5.9480 |
| (0.4, −0.375, −0.333) | 0.9738 | 1.0146 | 1.2343 | 5.3429 | 5.8301 | 6.0906 |
| (0.4, 0.125, 0) | 0.8653 | 1.0705 | 1.2631 | 5.4441 | 5.7917 | 5.9862 |
| (0.2, −0.375, 0.333) | 0.8713 | 0.9723 | 1.1565 | 5.3437 | 5.7575 | 5.9392 |
| (0.2, 0.5, 0.5) | 0.9139 | 0.9482 | 1.1508 | 5.3440 | 5.8590 | 6.0172 |
| (0.1, −0.375, 0.333) | 0.8833 | 0.9339 | 1.0993 | 5.3444 | 5.7739 | 5.9374 |
| (0.5, 0.25, 0.5) | 0.9145 | 1.0690 | 1.2618 | 5.3992 | 5.7160 | 5.9865 |
| (0.1, 0.375, 0.167) | 0.8544 | 0.9156 | 1.1654 | 5.3449 | 5.8609 | 5.9685 |
| (0.4, −0.375, 0.5) | 0.9478 | 1.0519 | 1.2610 | 5.3493 | 5.7923 | 6.0307 |
| (0.4, 0.25, 0.167) | 0.9151 | 1.1062 | 1.2608 | 5.3942 | 5.8156 | 6.0108 |
| (0.4, 0.375, 0.5) | 0.9519 | 1.0614 | 1.2503 | 5.3460 | 5.8163 | 6.0677 |
| (0.4, −0.25, −0.333) | 0.9420 | 0.9988 | 1.2603 | 5.4023 | 5.7496 | 6.0319 |
| (0.3, −0.375, −0.333) | 0.9412 | 0.9548 | 1.1628 | 5.3474 | 5.8283 | 6.0592 |
| (0.4, −0.125, −0.333) | 0.9025 | 1.0006 | 1.2589 | 5.4573 | 5.6758 | 5.9689 |
| (0.3, 0.375, 0.5) | 0.9176 | 1.0214 | 1.1939 | 5.3497 | 5.8220 | 6.0772 |
| (0.5, 0, 0.333) | 0.8588 | 1.0575 | 1.2522 | 5.4746 | 5.6398 | 5.9211 |
| (0.5, 0.125, −0.167) | 0.8624 | 1.0470 | 1.2521 | 5.4411 | 5.6863 | 5.9498 |
| (0.3, 0.375, 0.333) | 0.9121 | 1.0488 | 1.2458 | 5.3548 | 5.8515 | 6.0352 |
| (0.1, 0.5, 0.5) | 0.8839 | 0.9362 | 1.0964 | 5.3552 | 5.8593 | 5.9838 |
| (0.3, −0.375, 0.5) | 0.9214 | 1.0012 | 1.2096 | 5.3562 | 5.7819 | 6.0114 |
| (0.2, −0.375, −0.333) | 0.9047 | 0.9319 | 1.0857 | 5.3573 | 5.8266 | 6.0246 |
| (0.2, 0.375, 0.5) | 0.8866 | 0.9690 | 1.1384 | 5.3574 | 5.8179 | 6.0556 |
| (0.4, −0.125, 0.167) | 0.8198 | 1.0421 | 1.2469 | 5.4359 | 5.6843 | 5.9193 |
| (0.4, 0, 0.333) | 0.8136 | 1.0539 | 1.2468 | 5.4724 | 5.6434 | 5.9225 |
| (0.3, 0, 0.167) | 0.7811 | 1.0370 | 1.2464 | 5.4640 | 5.7161 | 5.9580 |
| (0, 0.5, 0.5) | 0.8636 | 0.9540 | 1.0688 | 5.3602 | 5.8592 | 5.9706 |
| (0.3, 0.125, 0.167) | 0.8275 | 1.0799 | 1.2431 | 5.4503 | 5.7565 | 6.0275 |
| (0.2, 0.375, 0.333) | 0.8778 | 0.9824 | 1.2023 | 5.3634 | 5.8544 | 6.0228 |
| (0.2, −0.25, 0.167) | 0.8170 | 0.9761 | 1.1096 | 5.3640 | 5.7331 | 5.9286 |
| (0.1, −0.25, 0.167) | 0.8357 | 0.9278 | 1.1058 | 5.3644 | 5.7515 | 5.9468 |
| (0.2, −0.375, 0.5) | 0.9046 | 0.9492 | 1.1429 | 5.3654 | 5.7785 | 5.9893 |
| (0.4, −0.25, 0.5) | 0.9026 | 1.0505 | 1.2405 | 5.4022 | 5.7003 | 5.9678 |
| (0.3, 0.25, 0.333) | 0.8709 | 1.0589 | 1.2395 | 5.4068 | 5.7701 | 6.0922 |
| (0.3, 0.125, 0.333) | 0.8126 | 1.0319 | 1.2390 | 5.4548 | 5.6952 | 6.0247 |
| (0.1, 0.375, 0.5) | 0.8825 | 0.9297 | 1.0941 | 5.3675 | 5.8061 | 6.0191 |
| (0.2, −0.25, 0) | 0.8277 | 0.9660 | 1.0804 | 5.3676 | 5.7995 | 5.9630 |
| (0, 0.25, −0.167) | 0.8503 | 0.8867 | 1.1248 | 5.3678 | 5.7603 | 5.9652 |
| (0.3, −0.25, 0) | 0.8657 | 0.9896 | 1.1388 | 5.3682 | 5.7921 | 5.9561 |
| (0.1, −0.375, −0.333) | 0.8644 | 0.9582 | 1.0417 | 5.3686 | 5.8273 | 6.0023 |
| (0.3, −0.25, 0.167) | 0.8203 | 1.0257 | 1.1422 | 5.3692 | 5.7085 | 5.9159 |
| (0.4, −0.25, −0.167) | 0.9327 | 0.9925 | 1.2362 | 5.3878 | 5.8196 | 6.0560 |
| (0.1, 0.25, −0.167) | 0.8414 | 0.8809 | 1.1444 | 5.3704 | 5.7595 | 5.9842 |
| (0.4, 0.25, 0.5) | 0.9098 | 1.0479 | 1.2352 | 5.3972 | 5.7271 | 6.0236 |
| (0.1, 0.375, 0.333) | 0.8458 | 0.9421 | 1.1479 | 5.3718 | 5.8445 | 6.0082 |
| (0.2, 0.25, −0.167) | 0.8428 | 0.9199 | 1.1432 | 5.3720 | 5.7510 | 5.9984 |
| (0.1, −0.25, 0) | 0.8096 | 0.9372 | 1.0788 | 5.3724 | 5.8078 | 5.9770 |
| (0.1, −0.375, 0.5) | 0.8814 | 0.9428 | 1.0796 | 5.3732 | 5.7834 | 5.9780 |
| (0.4, −0.25, 0) | 0.8970 | 1.0161 | 1.2074 | 5.3742 | 5.7869 | 5.9694 |
| (0, 0.375, 0.5) | 0.8713 | 0.9437 | 1.0617 | 5.3744 | 5.7934 | 5.9885 |
| (0, 0.375, 0.333) | 0.8375 | 0.9454 | 1.0862 | 5.3746 | 5.8330 | 5.9981 |
| (0.5, 0.25, 0) | 0.9150 | 1.0564 | 1.2310 | 5.3808 | 5.7917 | 5.9802 |
| (0.3, 0.25, −0.167) | 0.8807 | 1.0047 | 1.1210 | 5.3757 | 5.7343 | 6.0023 |
| (0.2, 0.25, −0.333) | 0.8461 | 0.9569 | 1.0730 | 5.3771 | 5.7125 | 6.0265 |
| (0.4, −0.25, 0.167) | 0.8587 | 1.0690 | 1.1773 | 5.3774 | 5.6887 | 5.9261 |
| (0, 0.25, 0) | 0.8263 | 0.9188 | 1.1092 | 5.3785 | 5.8179 | 5.9825 |
| (0.3, 0.25, −0.333) | 0.9055 | 0.9738 | 1.1005 | 5.3792 | 5.7086 | 6.0220 |
| (0.1, 0.25, −0.333) | 0.8361 | 0.9334 | 1.0713 | 5.3794 | 5.7088 | 6.0071 |
| (0.4, 0.25, −0.167) | 0.9118 | 1.0923 | 1.1132 | 5.3804 | 5.7112 | 5.9890 |
| (0, 0.25, −0.333) | 0.8730 | 0.9163 | 1.0644 | 5.3818 | 5.7024 | 5.9770 |
| (0.5, 0.25, −0.167) | 0.9014 | 1.0897 | 1.1724 | 5.3819 | 5.6909 | 5.9581 |
| (0.3, 0, 0) | 0.8277 | 1.0546 | 1.2245 | 5.4677 | 5.7770 | 5.9818 |
| (0.1, 0.25, 0) | 0.8412 | 0.9341 | 1.1449 | 5.3823 | 5.8246 | 5.9787 |
| (0.1, −0.25, 0.333) | 0.8816 | 0.9502 | 1.0603 | 5.3823 | 5.6941 | 5.9492 |
| (0.5, 0.125, 0.5) | 0.8716 | 1.0815 | 1.2235 | 5.4533 | 5.6512 | 5.9269 |
| (0.2, 0.25, 0) | 0.8497 | 0.9993 | 1.1650 | 5.3837 | 5.8233 | 5.9670 |
| (0.2, −0.25, 0.333) | 0.8610 | 1.0100 | 1.0827 | 5.3839 | 5.6826 | 5.9303 |
| (0.4, 0.25, 0) | 0.9032 | 1.1039 | 1.1926 | 5.3844 | 5.8032 | 5.9680 |
| (0.3, 0.25, 0) | 0.8733 | 1.0897 | 1.1583 | 5.3846 | 5.8151 | 5.9583 |
| (0.4, 0.25, −0.333) | 0.9187 | 1.0414 | 1.1518 | 5.3846 | 5.6948 | 5.9912 |
| (0.3, 0.25, 0.167) | 0.8741 | 1.1019 | 1.2193 | 5.3978 | 5.8221 | 6.0093 |
| (0.3, −0.25, 0.333) | 0.8443 | 1.0657 | 1.1308 | 5.3881 | 5.6731 | 5.9191 |
| (0.3, −0.25, −0.167) | 0.9079 | 0.9602 | 1.1547 | 5.3887 | 5.8128 | 6.0300 |
| (0.5, 0.25, −0.333) | 0.8903 | 1.1052 | 1.1834 | 5.3897 | 5.6785 | 5.9488 |
| (0.4, −0.25, 0.333) | 0.8571 | 1.1088 | 1.1732 | 5.3912 | 5.6705 | 5.9212 |
| (0.2, −0.25, −0.167) | 0.8836 | 0.9646 | 1.0620 | 5.3941 | 5.8062 | 6.0167 |
| (0.4, 0, −0.333) | 0.8773 | 1.0280 | 1.2123 | 5.4750 | 5.6406 | 5.9473 |
| (0.3, 0, 0.333) | 0.7614 | 1.0153 | 1.2104 | 5.4685 | 5.6540 | 5.9501 |

BoltzTraP2 returned 1.3250 eV for the valence band's top and 5.2814 eV for the conduction band's bottom. Their difference is a gap of 3.956 eV, against 3.953 eV in the run that relaxed the cell, which had rVV10 and other settings. A semilocal gap is too narrow, and a hybrid functional widens it by mixing in exact exchange. In separate runs in our DFT code, the dielectric-dependent hybrid of r²SCAN made this state's gap 2.655 eV wider than r²SCAN did, so for transport the two sides were moved that much further apart. That matters only for carriers that heat excites across it, and leaves the masses as they are.

A series can swing between its points, so 40 further k-points beside the edges were calculated and kept out of the fit:

| k | V1 calculated | V1 fitted | C1 calculated | C1 fitted |
| --- | --- | --- | --- | --- |
| (−0.007, 0.495, 0.005) | 1.1386 | 1.1386 | 5.2848 | 5.2848 |
| (−0.005, −0.486, −0.026) | 1.1387 | 1.1387 | 5.2861 | 5.2860 |
| (0.019, 0.465, −0.016) | 1.1401 | 1.1402 | 5.2869 | 5.2869 |
| (0.035, −0.472, −0.068) | 1.1258 | 1.1261 | 5.2899 | 5.2899 |
| (0.093, 0.495, 0.005) | 1.1457 | 1.1456 | 5.2842 | 5.2842 |
| (0.095, −0.486, −0.026) | 1.1316 | 1.1318 | 5.2834 | 5.2835 |
| (0.119, 0.465, −0.016) | 1.1530 | 1.1535 | 5.2862 | 5.2863 |
| (0.135, −0.472, −0.068) | 1.1071 | 1.1071 | 5.2848 | 5.2848 |
| (0.193, 0.495, 0.005) | 1.1544 | 1.1544 | 5.2840 | 5.2840 |
| (0.195, −0.486, −0.026) | 1.1304 | 1.1304 | 5.2818 | 5.2818 |
| (0.219, 0.465, −0.016) | 1.1597 | 1.1611 | 5.2871 | 5.2872 |
| (0.235, −0.472, −0.068) | 1.0995 | 1.0995 | 5.2830 | 5.2832 |
| (0.193, 0.495, −0.162) | 1.0666 | 1.0664 | 5.2884 | 5.2885 |
| (0.195, −0.486, −0.193) | 1.0350 | 1.0356 | 5.2951 | 5.2951 |
| (0.219, 0.465, −0.183) | 1.0691 | 1.0666 | 5.2902 | 5.2902 |
| (0.235, −0.472, −0.235) | 1.0186 | 1.0328 | 5.3029 | 5.3029 |
| (0.293, 0.495, 0.005) | 1.1593 | 1.1594 | 5.2886 | 5.2886 |
| (0.295, −0.486, −0.026) | 1.1349 | 1.1347 | 5.2858 | 5.2858 |
| (0.319, 0.465, −0.016) | 1.1610 | 1.1621 | 5.2928 | 5.2929 |
| (0.335, −0.472, −0.068) | 1.1209 | 1.1211 | 5.2885 | 5.2886 |
| (0.393, −0.005, 0.005) | 1.2931 | 1.2931 | 5.4675 | 5.4676 |
| (0.395, 0.014, −0.026) | 1.2893 | 1.2896 | 5.4685 | 5.4685 |
| (0.419, −0.035, −0.016) | 1.3039 | 1.3036 | 5.4652 | 5.4652 |
| (0.435, 0.028, −0.068) | 1.3009 | 1.3013 | 5.4677 | 5.4676 |
| (0.393, 0.12, 0.171) | 1.2961 | 1.2961 | 5.4515 | 5.4515 |
| (0.395, 0.139, 0.14) | 1.2890 | 1.2886 | 5.4435 | 5.4435 |
| (0.419, 0.09, 0.15) | 1.3092 | 1.3091 | 5.4591 | 5.4591 |
| (0.435, 0.153, 0.099) | 1.2926 | 1.2925 | 5.4353 | 5.4353 |
| (0.493, −0.005, 0.005) | 1.3248 | 1.3249 | 5.4676 | 5.4676 |
| (0.495, 0.014, −0.026) | 1.3235 | 1.3235 | 5.4673 | 5.4674 |
| (−0.481, −0.035, −0.016) | 1.3224 | 1.3226 | 5.4657 | 5.4658 |
| (−0.465, 0.028, −0.068) | 1.3173 | 1.3169 | 5.4655 | 5.4656 |
| (0.493, −0.005, 0.171) | 1.3075 | 1.3077 | 5.4701 | 5.4702 |
| (0.495, 0.014, 0.14) | 1.3171 | 1.3166 | 5.4697 | 5.4698 |
| (−0.481, −0.035, 0.15) | 1.2977 | 1.2989 | 5.4672 | 5.4672 |
| (−0.465, 0.028, 0.099) | 1.3158 | 1.3153 | 5.4684 | 5.4685 |
| (0.493, 0.12, 0.171) | 1.3149 | 1.3148 | 5.4512 | 5.4512 |
| (0.495, 0.139, 0.14) | 1.3100 | 1.3101 | 5.4422 | 5.4422 |
| (−0.481, 0.09, 0.15) | 1.3152 | 1.3149 | 5.4593 | 5.4594 |
| (−0.465, 0.153, 0.099) | 1.2954 | 1.2952 | 5.4329 | 5.4330 |

Over all the bands, weighted by how near each level is to its edge, the root mean square miss is 0.9 meV. The series overshoots the calculated edges by 2 meV at most.

### Valleys and band edges

A valley is a minimum of a band's distance from the gap. Minima with a barrier of under 15 meV between them count as one valley, which is placed at a point of symmetry if it holds one, and its depth is that of its lowest point. These lie within 0.3 eV of their edge. Copies are those that symmetry makes, less any that are joined in that way, and more copies or bands hold more carriers at the same energy.

| Carriers | k | Depth (eV) | Copies | Bands |
| --- | --- | --- | --- | --- |
| holes | (0.5, 0, 0) | 0.000 | 1 | 1 |
| holes | (0.333, 0.217, 0.067) | 0.205 | 2 | 1 |
| holes | (0.452, −0.2, 0.333) | 0.207 | 2 | 1 |
| electrons | (0, 0.5, 0) | 0.000 | 1 | 1 |

The highest valence band is 0.32 eV wide among the calculated points, and the lowest conduction band 0.19 eV.

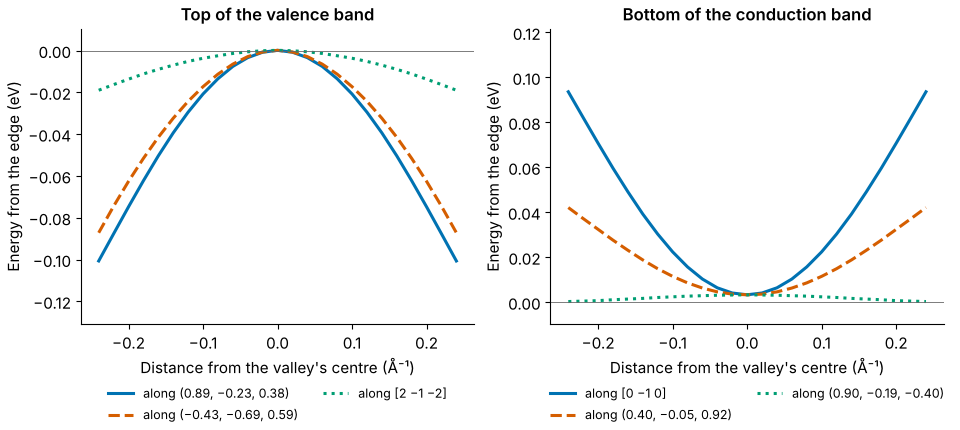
The interpolated bands of TiBe2Se3O10 (S6) near each edge, in r²SCAN, along the three principal axes of that side's conductivity. Thick lines are the band at the edge, and thin ones any of the next three that come into view. The two panels have their own scales.

The band at the holes' edge, in eV from that edge, through k = (0.5, 0, 0):

| Distance (Å⁻¹) | Along (0.89, −0.23, 0.38) | Along (−0.43, −0.69, 0.59) | Along [2 −1 −2] |
| --- | --- | --- | --- |
| −0.24 | −0.1007 | −0.0872 | −0.0190 |
| −0.22 | −0.0877 | −0.0745 | −0.0163 |
| −0.20 | −0.0748 | −0.0626 | −0.0137 |
| −0.18 | −0.0623 | −0.0516 | −0.0112 |
| −0.16 | −0.0504 | −0.0415 | −0.0090 |
| −0.14 | −0.0394 | −0.0324 | −0.0070 |
| −0.12 | −0.0295 | −0.0243 | −0.0052 |
| −0.10 | −0.0208 | −0.0173 | −0.0037 |
| −0.08 | −0.0135 | −0.0113 | −0.0025 |
| −0.06 | −0.0076 | −0.0065 | −0.0014 |
| −0.04 | −0.0034 | −0.0029 | −0.0006 |
| −0.02 | −0.0008 | −0.0007 | −0.0001 |
| 0.00 | 0.0001 | 0.0001 | 0.0001 |
| 0.02 | −0.0008 | −0.0007 | −0.0001 |
| 0.04 | −0.0034 | −0.0029 | −0.0006 |
| 0.06 | −0.0076 | −0.0065 | −0.0014 |
| 0.08 | −0.0135 | −0.0113 | −0.0025 |
| 0.10 | −0.0208 | −0.0173 | −0.0037 |
| 0.12 | −0.0295 | −0.0243 | −0.0052 |
| 0.14 | −0.0394 | −0.0324 | −0.0070 |
| 0.16 | −0.0504 | −0.0415 | −0.0090 |
| 0.18 | −0.0623 | −0.0516 | −0.0112 |
| 0.20 | −0.0748 | −0.0626 | −0.0137 |
| 0.22 | −0.0877 | −0.0745 | −0.0163 |
| 0.24 | −0.1007 | −0.0872 | −0.0190 |

Its rise is its mean move away from the gap at ±0.04 Å⁻¹, and a parabola has m/mₑ = 3.81 eV Å² × k² over that rise. These masses are the fitted series' at this one point, and the next section's average over all the warm carriers. A rise that is smaller than the fit's miss of 0.9 meV gives only a rough one.

| Along | Rise (meV) | Mass (mₑ) |
| --- | --- | --- |
| (0.89, −0.23, 0.38) | 3.50 | 1.7 |
| (−0.43, −0.69, 0.59) | 3.00 | 2.0 |
| [2 −1 −2] | 0.70 | 8.7 |

The band at the electrons' edge, in eV from that edge, through k = (0, 0.5, 0):

| Distance (Å⁻¹) | Along [0 −1 0] | Along (0.40, −0.05, 0.92) | Along (0.90, −0.19, −0.40) |
| --- | --- | --- | --- |
| −0.24 | 0.0936 | 0.0421 | 0.0003 |
| −0.22 | 0.0821 | 0.0372 | 0.0005 |
| −0.20 | 0.0707 | 0.0324 | 0.0007 |
| −0.18 | 0.0596 | 0.0276 | 0.0011 |
| −0.16 | 0.0491 | 0.0231 | 0.0014 |
| −0.14 | 0.0392 | 0.0188 | 0.0017 |
| −0.12 | 0.0303 | 0.0149 | 0.0021 |
| −0.10 | 0.0224 | 0.0115 | 0.0024 |
| −0.08 | 0.0157 | 0.0086 | 0.0027 |
| −0.06 | 0.0103 | 0.0063 | 0.0029 |
| −0.04 | 0.0064 | 0.0046 | 0.0031 |
| −0.02 | 0.0041 | 0.0036 | 0.0032 |
| 0.00 | 0.0033 | 0.0033 | 0.0033 |
| 0.02 | 0.0041 | 0.0036 | 0.0032 |
| 0.04 | 0.0064 | 0.0046 | 0.0031 |
| 0.06 | 0.0103 | 0.0063 | 0.0029 |
| 0.08 | 0.0157 | 0.0086 | 0.0027 |
| 0.10 | 0.0224 | 0.0115 | 0.0024 |
| 0.12 | 0.0303 | 0.0149 | 0.0021 |
| 0.14 | 0.0392 | 0.0188 | 0.0017 |
| 0.16 | 0.0491 | 0.0231 | 0.0014 |
| 0.18 | 0.0596 | 0.0276 | 0.0011 |
| 0.20 | 0.0707 | 0.0324 | 0.0007 |
| 0.22 | 0.0821 | 0.0372 | 0.0005 |
| 0.24 | 0.0936 | 0.0421 | 0.0003 |

Its rises and masses are found in the same way.

| Along | Rise (meV) | Mass (mₑ) |
| --- | --- | --- |
| [0 −1 0] | 3.10 | 2.0 |
| (0.40, −0.05, 0.92) | 1.30 | 4.7 |
| (0.90, −0.19, −0.40) | −0.20 | flat |

### Effective masses

The mass that counts for conduction averages over every valley and band that the carriers occupy. With one time τ between collisions, σ = ne²τ/m, so the calculated σ/τ and n give the tensor 1/m without any knowledge of τ.

For holes at 300 K, BoltzTraP2 returned these densities and conductivities, with σ/τ in 10¹⁶ S/(m s):

| Fermi level into the band (eV) | Holes per cm³ | xx | xy | xz | yy | yz | zz |
| --- | --- | --- | --- | --- | --- | --- | --- |
| −0.260 | 1.20×10¹⁶ | 0.0119 | 0.0003 | 0.0014 | 0.0068 | −0.0040 | 0.0068 |
| −0.240 | 2.61×10¹⁶ | 0.0257 | 0.0007 | 0.0030 | 0.0148 | −0.0087 | 0.0147 |
| −0.220 | 5.65×10¹⁶ | 0.0557 | 0.0014 | 0.0065 | 0.0320 | −0.0189 | 0.0318 |
| −0.200 | 1.23×10¹⁷ | 0.1207 | 0.0031 | 0.0140 | 0.0694 | −0.0409 | 0.0689 |
| −0.180 | 2.66×10¹⁷ | 0.2615 | 0.0067 | 0.0304 | 0.1504 | −0.0887 | 0.1493 |
| −0.160 | 5.76×10¹⁷ | 0.5667 | 0.0145 | 0.0659 | 0.3259 | −0.1921 | 0.3236 |
| −0.140 | 1.25×10¹⁸ | 1.2273 | 0.0313 | 0.1426 | 0.7057 | −0.4161 | 0.7010 |
| −0.120 | 2.70×10¹⁸ | 2.6552 | 0.0676 | 0.3083 | 1.5264 | −0.9004 | 1.5173 |
| −0.100 | 5.83×10¹⁸ | 5.7320 | 0.1451 | 0.6642 | 3.2931 | −1.9441 | 3.2787 |
| −0.080 | 1.25×10¹⁹ | 12.3162 | 0.3082 | 1.4214 | 7.0667 | −4.1788 | 7.0598 |
| −0.060 | 2.68×10¹⁹ | 26.2070 | 0.6397 | 2.9987 | 14.9963 | −8.8988 | 15.0887 |
| −0.040 | 5.64×10¹⁹ | 54.6884 | 1.2680 | 6.1476 | 31.1234 | −18.5986 | 31.7697 |

Between those rows, the 1.0×10¹⁷ holes per cm³ of a net doping of 10¹⁷ have this σ/τ, in the same unit:

```
    0.098465     0.002518     0.011449
    0.002518     0.056633    -0.033384
    0.011449    -0.033384     0.056220
```

Dividing by ne²/mₑ = 0.2818, also in that unit, gives 1/m in 1/mₑ:

```
    0.34942     0.00894     0.04063
    0.00894     0.20097    -0.11847
    0.04063    -0.11847     0.19951
```

Its principal masses are 2.7 along (0.89, −0.23, 0.38), 3.2 along (0.43, 0.69, −0.59) and 13 along [−2 1 2]. The conductivity mass of grains side by side is their harmonic mean, 4.00 mₑ. The Fermi level lies 0.205 eV from the edge, inside the gap, where one parabolic band of free electrons would hold 8.94×10¹⁵ per cm³. The density-of-states mass is therefore (1.00×10¹⁷/8.94×10¹⁵)^(2/3) = 5.00 mₑ.

With four different tenths of the k-points left out of the fit, though never the two at the edges, the conductivity mass is 4.016, 4.006, 3.977 and 3.995. Its largest change, 0.023 mₑ, is taken as the error from the sampling.

For electrons at 300 K, BoltzTraP2 returned these densities and conductivities, with σ/τ in 10¹⁶ S/(m s):

| Fermi level into the band (eV) | Electrons per cm³ | xx | xy | xz | yy | yz | zz |
| --- | --- | --- | --- | --- | --- | --- | --- |
| −0.290 | 1.14×10¹⁶ | 0.0011 | 0.0025 | 0.0007 | 0.0129 | −0.0005 | 0.0021 |
| −0.270 | 2.48×10¹⁶ | 0.0023 | 0.0054 | 0.0016 | 0.0281 | −0.0012 | 0.0046 |
| −0.250 | 5.37×10¹⁶ | 0.0050 | 0.0118 | 0.0035 | 0.0608 | −0.0026 | 0.0100 |
| −0.230 | 1.16×10¹⁷ | 0.0108 | 0.0256 | 0.0076 | 0.1319 | −0.0055 | 0.0216 |
| −0.210 | 2.52×10¹⁷ | 0.0233 | 0.0554 | 0.0165 | 0.2858 | −0.0120 | 0.0468 |
| −0.190 | 5.46×10¹⁷ | 0.0505 | 0.1201 | 0.0358 | 0.6194 | −0.0261 | 0.1013 |
| −0.170 | 1.18×10¹⁸ | 0.1095 | 0.2603 | 0.0776 | 1.3422 | −0.0565 | 0.2195 |
| −0.150 | 2.57×10¹⁸ | 0.2372 | 0.5638 | 0.1681 | 2.9073 | −0.1223 | 0.4754 |
| −0.130 | 5.55×10¹⁸ | 0.5131 | 1.2203 | 0.3635 | 6.2923 | −0.2644 | 1.0282 |
| −0.110 | 1.20×10¹⁹ | 1.1078 | 2.6370 | 0.7841 | 13.5944 | −0.5703 | 2.2182 |
| −0.090 | 2.59×10¹⁹ | 2.3806 | 5.6781 | 1.6819 | 29.2594 | −1.2227 | 4.7597 |
| −0.070 | 5.53×10¹⁹ | 5.0662 | 12.1354 | 3.5650 | 62.4731 | −2.5894 | 10.0963 |

Between those rows, the 1.0×10¹⁷ electrons per cm³ of a net doping of 10¹⁷ have this σ/τ, in the same unit:

```
    0.009250     0.021980     0.006558
    0.021980     0.113361    -0.004771
    0.006558    -0.004771     0.018546
```

Dividing by ne²/mₑ = 0.2818, also in that unit, gives 1/m in 1/mₑ:

```
    0.03283     0.07800     0.02327
    0.07800     0.40228    -0.01693
    0.02327    -0.01693     0.06582
```

Its principal masses are 2.4 along [0 1 0], 13 along (0.40, −0.05, 0.92) and over 30 along (0.90, −0.19, −0.40). The conductivity mass of grains side by side is their harmonic mean, 5.99 mₑ. The Fermi level lies 0.234 eV from the edge, inside the gap, where one parabolic band of free electrons would hold 2.95×10¹⁵ per cm³. The density-of-states mass is therefore (1.00×10¹⁷/2.95×10¹⁵)^(2/3) = 10.5 mₑ.

With four different tenths of the k-points left out of the fit, though never the two at the edges, the conductivity mass is 5.989, 5.990, 5.989 and 5.990. Its largest change, 0.0015 mₑ, is taken as the error from the sampling. BoltzTraP2's four fits and sums, for both carriers, took 25 s on 4 CPUs (AMD EPYC).

Hotter carriers reach further from the edge, where a band is no longer a parabola and other valleys begin:

| Carriers | T (K) | Lightest | Middle | Heaviest | Conductivity mass | Density-of-states mass |
| --- | --- | --- | --- | --- | --- | --- |
| holes | 300 | 2.74 | 3.25 | 13.0 | 4.00 | 5.00 |
| holes | 600 | 4.11 | 4.65 | 14.5 | 5.69 | 5.59 |
| holes | 900 | 5.84 | 6.55 | 17.4 | 7.86 | 5.89 |
| electrons | 300 | 2.39 | 13.0 | over 30 | 5.99 | 10.5 |
| electrons | 600 | 3.28 | 26.0 | over 30 | 8.66 | 9.19 |
| electrons | 900 | 4.39 | over 30 | over 30 | 11.8 | 8.10 |

### The undoped crystal

A band holds carriers as N = 2(m kT/2πħ²)^(3/2) levels at its edge would, with m the density-of-states mass above. Heat then excites nᵢ = √(N_c N_v) exp(−E_g/2kT) of each kind. The gap is 3.956 + 2.655 = 6.611 eV, with the correction from the dielectric-dependent hybrid of r²SCAN, and is kept at its value for atoms at rest. Hybrids differ in how much exact exchange they mix in, and so in the gap. In the calculation of this polymorph's optics, HSE06 widens it by 5.136 − 3.953 = 1.183 eV. That would multiply nᵢ at 300 K by exp((2.655 − 1.183) eV/2kT), which is about 2.3×10¹², and shows how uncertain nᵢ is.

| T (K) | N_c (per cm³) | N_v (per cm³) | E_g/2kT | nᵢ (per cm³) | Fermi level above the valence top (eV) |
| --- | --- | --- | --- | --- | --- |
| 300 | 8.50×10²⁰ | 2.81×10²⁰ | 127.87 | 1.43×10⁻³⁵ | 3.291 |
| 600 | 1.98×10²¹ | 9.37×10²⁰ | 63.94 | 2.33×10⁻⁷ | 3.286 |
| 900 | 3.00×10²¹ | 1.86×10²¹ | 42.62 | 729 | 3.287 |

### Limits

A mass's error bar is its largest change when a tenth of the k-points is left out of the fit. That covers the sampling alone, and not the functional or the model. No Boltzmann mobility is given for holes. The holes' conductivity mass is over 3 electron masses, so they would go only about an atomic spacing between collisions, and band transport doesn't describe them. No Boltzmann mobility is given for electrons. The electrons' conductivity mass is over 3 electron masses, so they would go only about an atomic spacing between collisions, and band transport doesn't describe them. Whether the crystal can be doped is a question for its defects.

## Thermoelectric transport in TiBe2Se3O10 (S6)

The bands are VASP's, in r²SCAN, with a Hubbard U where the polymorph has one.

The values are those of state S6, which stands for the polymorph. The bands, and any rates of scattering, are those of the calculation of the carriers.

### From the bands alone

The Seebeck coefficient S is the mean entropy that a carrier takes with it, over its charge. It depends on how the time between collisions changes with energy, and not on its size, so with few carriers, all of one kind, the bands nearly settle it. Rigid bands are filled to each doping. Two simple models show how much it hangs on the scattering: one time for all carriers, and a rate in proportion to the density of states, as sound waves give. σ/τ is the conductivity for each second of that one time. A mean S is tr(σS)/tr σ, in which each direction counts by its conductivity, so off-diagonal terms can put it outside the three entries shown. The second model's rate can turn the sign of S, which is that model's doing and no prediction. Where heat excites about as many carriers as the doping gives, electrons and holes cancel in S, which then hangs on the gap and on the ratio of their times.

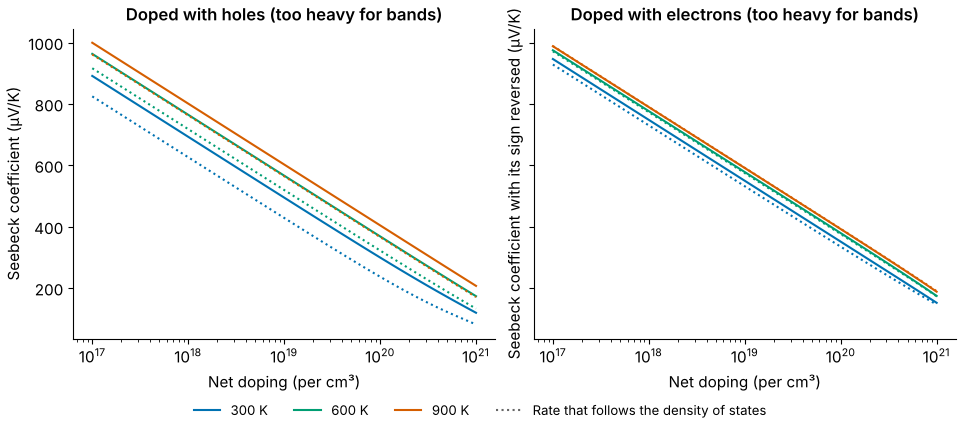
The Seebeck coefficient of TiBe2Se3O10 (S6) from its bands alone, for grains side by side. Solid lines give every carrier the same time between collisions, and dotted ones a rate of scattering in proportion to the density of states. Where the carriers are too heavy for bands, the values are only formal.

With holes, which are too heavy for band transport, so that these are formal values, BoltzTraP2's sums give the following, with S in μV/K:

| T (K) | Net doping per cm³ | Fermi level into the band (eV) | S xx | S yy | S zz | Mean S | Mean S in the second model | σ/τ (S/(m s)) |
| --- | --- | --- | --- | --- | --- | --- | --- | --- |
| 300 | 10¹⁷ | −0.205 | +890 | +867 | +938 | +891 | +824 | 7.04×10¹⁴ |
| 300 | 3×10¹⁷ | −0.177 | +796 | +772 | +843 | +796 | +730 | 2.11×10¹⁵ |
| 300 | 10¹⁸ | −0.146 | +692 | +669 | +739 | +693 | +626 | 7.04×10¹⁵ |
| 300 | 3×10¹⁸ | −0.117 | +597 | +574 | +645 | +598 | +532 | 2.11×10¹⁶ |
| 300 | 10¹⁹ | −0.086 | +494 | +471 | +541 | +495 | +428 | 7.03×10¹⁶ |
| 300 | 3×10¹⁹ | −0.057 | +400 | +377 | +446 | +401 | +335 | 2.10×10¹⁷ |
| 300 | 10²⁰ | −0.024 | +298 | +278 | +343 | +299 | +237 | 6.89×10¹⁷ |
| 300 | 3×10²⁰ | +0.009 | +208 | +194 | +248 | +210 | +155 | 1.98×10¹⁸ |
| 300 | 10²¹ | +0.057 | +116 | +118 | +144 | +119 | +81 | 5.89×10¹⁸ |
| 600 | 10¹⁷ | −0.473 | +960 | +962 | +989 | +963 | +916 | 4.95×10¹⁴ |
| 600 | 3×10¹⁷ | −0.416 | +865 | +868 | +894 | +868 | +821 | 1.49×10¹⁵ |
| 600 | 10¹⁸ | −0.354 | +761 | +764 | +791 | +765 | +718 | 4.95×10¹⁵ |
| 600 | 3×10¹⁸ | −0.297 | +666 | +669 | +696 | +670 | +623 | 1.48×10¹⁶ |
| 600 | 10¹⁹ | −0.235 | +563 | +566 | +592 | +566 | +519 | 4.94×10¹⁶ |
| 600 | 3×10¹⁹ | −0.177 | +468 | +471 | +498 | +472 | +425 | 1.48×10¹⁷ |
| 600 | 10²⁰ | −0.114 | +365 | +368 | +394 | +368 | +322 | 4.88×10¹⁷ |
| 600 | 3×10²⁰ | −0.054 | +271 | +276 | +299 | +274 | +230 | 1.43×10¹⁸ |
| 600 | 10²¹ | +0.019 | +170 | +178 | +194 | +173 | +133 | 4.34×10¹⁸ |
| 900 | 10¹⁷ | −0.763 | +995 | +1006 | +1016 | +999 | +961 | 3.58×10¹⁴ |
| 900 | 3×10¹⁷ | −0.677 | +901 | +911 | +921 | +905 | +866 | 1.08×10¹⁵ |
| 900 | 10¹⁸ | −0.584 | +797 | +808 | +817 | +801 | +763 | 3.58×10¹⁵ |
| 900 | 3×10¹⁸ | −0.499 | +702 | +713 | +723 | +706 | +668 | 1.07×10¹⁶ |
| 900 | 10¹⁹ | −0.405 | +598 | +609 | +619 | +602 | +564 | 3.58×10¹⁶ |
| 900 | 3×10¹⁹ | −0.320 | +504 | +515 | +524 | +508 | +470 | 1.07×10¹⁷ |
| 900 | 10²⁰ | −0.226 | +400 | +411 | +420 | +404 | +366 | 3.55×10¹⁷ |
| 900 | 3×10²⁰ | −0.138 | +306 | +317 | +326 | +310 | +272 | 1.04×10¹⁸ |
| 900 | 10²¹ | −0.036 | +202 | +215 | +221 | +207 | +170 | 3.23×10¹⁸ |

With four different tenths of the k-points left out of the fit, the mean S at 300 K and 10¹⁹ holes per cm³ is +494.8, +494.5, +494.0 and +494.2.

With electrons, which are too heavy for band transport, so that these are formal values, BoltzTraP2's sums give the following, with S in μV/K:

| T (K) | Net doping per cm³ | Fermi level into the band (eV) | S xx | S yy | S zz | Mean S | Mean S in the second model | σ/τ (S/(m s)) |
| --- | --- | --- | --- | --- | --- | --- | --- | --- |
| 300 | 10¹⁷ | −0.234 | −904 | −952 | −910 | −946 | −928 | 4.71×10¹⁴ |
| 300 | 3×10¹⁷ | −0.206 | −809 | −857 | −815 | −852 | −834 | 1.41×10¹⁵ |
| 300 | 10¹⁸ | −0.174 | −705 | −753 | −711 | −748 | −730 | 4.70×10¹⁵ |
| 300 | 3×10¹⁸ | −0.146 | −611 | −659 | −617 | −653 | −635 | 1.41×10¹⁶ |
| 300 | 10¹⁹ | −0.115 | −507 | −555 | −513 | −549 | −532 | 4.70×10¹⁶ |
| 300 | 3×10¹⁹ | −0.086 | −412 | −460 | −418 | −455 | −437 | 1.41×10¹⁷ |
| 300 | 10²⁰ | −0.054 | −309 | −356 | −313 | −351 | −334 | 4.66×10¹⁷ |
| 300 | 3×10²⁰ | −0.023 | −214 | −262 | −217 | −256 | −242 | 1.37×10¹⁸ |
| 300 | 10²¹ | +0.016 | −110 | −157 | −106 | −152 | −146 | 4.24×10¹⁸ |
| 600 | 10¹⁷ | −0.511 | −942 | −978 | −947 | −975 | −971 | 3.26×10¹⁴ |
| 600 | 3×10¹⁷ | −0.455 | −847 | −883 | −852 | −880 | −877 | 9.77×10¹⁴ |
| 600 | 10¹⁸ | −0.392 | −743 | −779 | −748 | −776 | −773 | 3.26×10¹⁵ |
| 600 | 3×10¹⁸ | −0.336 | −649 | −685 | −654 | −682 | −678 | 9.76×10¹⁵ |
| 600 | 10¹⁹ | −0.273 | −545 | −581 | −550 | −578 | −574 | 3.25×10¹⁶ |
| 600 | 3×10¹⁹ | −0.216 | −450 | −486 | −455 | −483 | −480 | 9.74×10¹⁶ |
| 600 | 10²⁰ | −0.153 | −346 | −382 | −351 | −379 | −376 | 3.22×10¹⁷ |
| 600 | 3×10²⁰ | −0.094 | −250 | −286 | −255 | −283 | −280 | 9.48×10¹⁷ |
| 600 | 10²¹ | −0.024 | −140 | −177 | −147 | −174 | −173 | 2.94×10¹⁸ |
| 900 | 10¹⁷ | −0.800 | −969 | −987 | −1002 | −988 | −988 | 2.40×10¹⁴ |
| 900 | 3×10¹⁷ | −0.714 | −874 | −893 | −907 | −893 | −894 | 7.19×10¹⁴ |
| 900 | 10¹⁸ | −0.621 | −771 | −789 | −803 | −789 | −790 | 2.40×10¹⁵ |
| 900 | 3×10¹⁸ | −0.536 | −676 | −694 | −709 | −695 | −695 | 7.19×10¹⁵ |
| 900 | 10¹⁹ | −0.442 | −572 | −590 | −605 | −591 | −592 | 2.39×10¹⁶ |
| 900 | 3×10¹⁹ | −0.357 | −477 | −496 | −510 | −496 | −497 | 7.17×10¹⁶ |
| 900 | 10²⁰ | −0.263 | −373 | −391 | −407 | −392 | −393 | 2.37×10¹⁷ |
| 900 | 3×10²⁰ | −0.175 | −278 | −295 | −313 | −296 | −297 | 6.98×10¹⁷ |
| 900 | 10²¹ | −0.073 | −172 | −186 | −215 | −188 | −190 | 2.16×10¹⁸ |

With four different tenths of the k-points left out of the fit, the mean S at 300 K and 10¹⁹ electrons per cm³ is −549.4, −549.4, −549.4 and −549.4.

### Limits

The error bar on a Seebeck coefficient from the bands alone is its largest change when a tenth of the k-points is left out of the fit. That covers the sampling alone, and not the functional or the model. No power factor is given for holes. The holes' conductivity mass is over 3 electron masses, so they would go only about an atomic spacing between collisions, and band transport doesn't describe them. No power factor is given for electrons. The electrons' conductivity mass is over 3 electron masses, so they would go only about an atomic spacing between collisions, and band transport doesn't describe them. The holes are so heavy that they may hop, and the Seebeck coefficient of a band then doesn't apply. The electrons are so heavy that they may hop, and the Seebeck coefficient of a band then doesn't apply. The bands are taken as rigid, and as they are at 0 K. Whether the crystal can be doped so far, or survives these temperatures, isn't decided here.
